# Simulated properties of K12Mg4Zn3Sn5F36, polymorph F3

The nominal charges in K12Mg4Zn3Sn5F36 are K +1, Mg +2, Zn +2, Sn +2 and F -1. A structure search gave the polymorphs and their orderings their names. “The learned potential” is the interatomic potential of that search. These logs supplement a report on the compound, whose other calculations supply the inputs that aren't derived here.

F3-6, an ordering of polymorph F3, as relaxed in r²SCAN+rVV10 with no U, in fractional coordinates:
P1; a 8.018, b 8.100, c 14.864, α 75.6, β 77.4, γ 89.8
K 0.470 0.979 0.047
K 0.925 0.447 0.047
K 0.474 0.456 0.049
K 0.830 0.327 0.338
K 0.711 0.197 0.616
K 0.230 0.709 0.616
K 0.727 0.716 0.604
K 0.935 0.994 0.044
K 0.339 0.336 0.335
K 0.834 0.844 0.336
K 0.337 0.837 0.336
K 0.230 0.208 0.610
Mg 0.030 0.024 0.475
Mg 0.641 0.149 0.195
Mg 0.145 0.152 0.194
Mg 0.527 0.022 0.475
Zn 0.647 0.653 0.191
Zn 0.530 0.522 0.477
Zn 0.029 0.523 0.473
Sn 0.356 0.855 0.824
Sn 0.145 0.664 0.162
Sn 0.771 0.787 0.852
Sn 0.288 0.313 0.884
Sn 0.891 0.377 0.787
F 0.687 0.204 0.057
F 0.561 0.584 0.335
F 0.238 0.006 0.924
F 0.081 0.083 0.334
F 0.143 0.913 0.194
F 0.643 0.397 0.192
F 0.644 0.904 0.197
F 0.143 0.387 0.200
F 0.897 0.154 0.189
F 0.391 0.149 0.197
F 0.874 0.635 0.222
F 0.406 0.659 0.180
F 0.975 0.976 0.613
F 0.739 0.727 0.051
F 0.945 0.639 0.752
F 0.219 0.221 0.048
F 0.228 0.544 0.925
F 0.496 0.462 0.613
F 0.751 0.527 0.914
F 0.553 0.040 0.790
F 0.160 0.378 0.746
F 0.493 0.771 0.936
F 0.018 0.284 0.917
F 0.605 0.716 0.775
F 0.590 0.089 0.334
F 0.947 0.444 0.621
F 0.116 0.600 0.315
F 0.466 0.959 0.613
F 0.529 0.269 0.473
F 0.031 0.774 0.474
F 0.033 0.277 0.467
F 0.530 0.780 0.471
F 0.280 0.025 0.470
F 0.779 0.023 0.474
F 0.271 0.520 0.481
F 0.791 0.532 0.459
K has 8 to 12 F at 2.52–3.10 Å (uncounted ones from 3.05); Mg has 6 F at 1.93–2.04 Å; Zn has 6 F at 1.93–2.23 Å; Sn has 4 or 5 F at 2.07–2.43 Å.
By those neighbours, the K polyhedra share corners and faces with one another and form sheets; the Mg polyhedra share corners with one another and form chains; the Zn polyhedra share corners with one another and form chains; the Sn polyhedra share corners and edges with one another and form isolated groups and chains. All the bonds between cations and anions together form a three-dimensional network.

F3-1, one ordering of polymorph F3, as relaxed in r²SCAN+rVV10 with no U, in fractional coordinates:
P1; a 8.033, b 8.097, c 14.873, α 75.6, β 77.3, γ 89.9
K 0.473 0.979 0.047
K 0.925 0.449 0.047
K 0.474 0.457 0.050
K 0.833 0.329 0.337
K 0.709 0.198 0.615
K 0.232 0.707 0.616
K 0.725 0.715 0.604
K 0.934 0.993 0.045
K 0.338 0.336 0.335
K 0.835 0.843 0.336
K 0.336 0.838 0.336
K 0.231 0.210 0.609
Mg 0.642 0.150 0.195
Mg 0.647 0.653 0.193
Mg 0.146 0.153 0.192
Mg 0.527 0.022 0.475
Zn 0.028 0.024 0.478
Zn 0.530 0.523 0.474
Zn 0.028 0.523 0.474
Sn 0.357 0.857 0.823
Sn 0.148 0.665 0.162
Sn 0.772 0.786 0.853
Sn 0.289 0.313 0.885
Sn 0.892 0.376 0.788
F 0.688 0.204 0.058
F 0.566 0.586 0.333
F 0.239 0.007 0.924
F 0.082 0.083 0.333
F 0.144 0.915 0.193
F 0.644 0.402 0.193
F 0.644 0.900 0.197
F 0.143 0.387 0.200
F 0.898 0.155 0.188
F 0.392 0.150 0.197
F 0.874 0.640 0.216
F 0.410 0.658 0.183
F 0.972 0.977 0.616
F 0.733 0.724 0.054
F 0.947 0.638 0.753
F 0.221 0.222 0.048
F 0.228 0.545 0.926
F 0.494 0.462 0.612
F 0.748 0.525 0.914
F 0.553 0.043 0.791
F 0.161 0.377 0.746
F 0.493 0.771 0.936
F 0.020 0.283 0.917
F 0.609 0.722 0.774
F 0.591 0.089 0.334
F 0.946 0.443 0.622
F 0.112 0.601 0.314
F 0.465 0.959 0.613
F 0.529 0.269 0.472
F 0.031 0.769 0.475
F 0.033 0.282 0.466
F 0.530 0.780 0.470
F 0.284 0.025 0.470
F 0.775 0.023 0.474
F 0.272 0.521 0.479
F 0.790 0.532 0.459
K has 8 to 12 F at 2.51–3.11 Å (uncounted ones from 3.08); Mg has 6 F at 1.92–2.04 Å; Zn has 6 F at 1.93–2.25 Å; Sn has 4 or 5 F at 2.07–2.45 Å.
By those neighbours, the K polyhedra share corners and faces with one another and form sheets; the Mg polyhedra share corners with one another and form sheets; the Zn polyhedra share corners with one another and form sheets; the Sn polyhedra share corners and edges with one another and form isolated groups and chains. All the bonds between cations and anions together form a three-dimensional network.

S149, an ordering of polymorph F3, as relaxed in r²SCAN+rVV10 with no U, in fractional coordinates:
P1; a 8.037, b 8.086, c 14.850, α 75.8, β 77.3, γ 89.9
K 0.471 0.978 0.047
K 0.926 0.449 0.046
K 0.477 0.457 0.049
K 0.830 0.328 0.338
K 0.711 0.201 0.616
K 0.231 0.708 0.615
K 0.727 0.716 0.603
K 0.935 0.991 0.044
K 0.340 0.334 0.336
K 0.834 0.844 0.336
K 0.338 0.839 0.336
K 0.230 0.211 0.609
Mg 0.028 0.025 0.478
Mg 0.643 0.150 0.193
Mg 0.647 0.653 0.193
Mg 0.030 0.524 0.472
Zn 0.531 0.524 0.475
Zn 0.146 0.153 0.193
Zn 0.527 0.022 0.477
Sn 0.357 0.856 0.824
Sn 0.148 0.661 0.164
Sn 0.771 0.788 0.851
Sn 0.288 0.315 0.882
Sn 0.893 0.380 0.784
F 0.689 0.203 0.056
F 0.569 0.585 0.333
F 0.239 0.005 0.926
F 0.081 0.079 0.337
F 0.144 0.910 0.194
F 0.645 0.402 0.192
F 0.645 0.900 0.197
F 0.141 0.387 0.207
F 0.895 0.155 0.188
F 0.396 0.150 0.196
F 0.875 0.639 0.216
F 0.408 0.656 0.186
F 0.973 0.978 0.615
F 0.732 0.723 0.055
F 0.945 0.642 0.750
F 0.223 0.226 0.045
F 0.227 0.545 0.923
F 0.494 0.464 0.613
F 0.753 0.527 0.913
F 0.555 0.040 0.791
F 0.161 0.383 0.744
F 0.493 0.769 0.935
F 0.019 0.282 0.915
F 0.607 0.717 0.774
F 0.592 0.091 0.332
F 0.953 0.449 0.616
F 0.108 0.601 0.319
F 0.464 0.959 0.618
F 0.529 0.274 0.473
F 0.031 0.771 0.475
F 0.033 0.281 0.467
F 0.530 0.777 0.470
F 0.276 0.025 0.472
F 0.783 0.024 0.475
F 0.270 0.522 0.478
F 0.793 0.532 0.461
K has 8 to 12 F at 2.52–3.11 Å (uncounted ones from 3.04); Mg has 6 F at 1.92–2.15 Å; Zn has 6 F at 1.94–2.09 Å; Sn has 4 or 5 F at 2.07–2.44 Å.
By those neighbours, the K polyhedra share corners, edges and faces with one another and form sheets; the Mg polyhedra share corners with one another and form chains; the Zn polyhedra share corners with one another and form isolated groups and chains; the Sn polyhedra share corners and edges with one another and form isolated groups and chains. All the bonds between cations and anions together form a three-dimensional network.

A calculation below may use another cell or other axes, or relax the structure again.

## Thermal expansion and heat capacity of polymorph F3

The phonons here are calculated in the learned interatomic potential that was used for the structure search.

A harmonic crystal doesn't expand. A real one does because its frequencies change with strain, so that straining it can lower the phonons' free energy at the cost of some elastic energy. Two routes are taken. The first expands to first order about the static structure, which gives every direction. The second finds the least of the free energy over several volumes, which also gives the bulk modulus against temperature, but it keeps the static shape of the cell at each volume. Neither includes the change of frequency that the phonons' own amplitudes bring.

Polymorph F3 is an ensemble of orderings. The values are for ordering F3-6 (P1, 60 atoms), ordering F3-1 (P1, 60 atoms) and ordering S149 (P1, 60 atoms), which stand for 48%, 47% and 6% of its weight at 300 K, each for itself and for any uncalculated orderings that are assigned to it. Its values are their averages with those weights, scaled to add up to one, at every temperature, and a spread is their weighted standard deviation. Each is a periodic ordering, so disorder within a crystal isn't included.

### Ordering F3-6

The ordering (P1, 60 atoms) was taken from DFT and relaxed again in the learned potential, since phonons need a structure at rest in the forces that are used. Its volume went from 15.190 to 15.398 Å³ per atom, a change of 1.4%, and the furthest that an atom moved within the cell was 0.161 Å. The conventional cell is then a = 8.026, b = 8.105 and c = 15.045 Å, with α = 75.7°, β = 77.3° and γ = 89.9°.

The force constants come from moving each of the 60 atoms of the primitive cell by ±0.02 Å along three axes, in a supercell of 2760 atoms whose shortest repeat is 37.7 Å. On a mesh of 8×8×4 wave vectors, which avoids Γ, the frequencies reach 17.06 THz and average 6.76 THz. The lowest is 0.24 THz, so none is imaginary.

The mesh's modes are spread as follows, per atom of the crystal. Each mode is divided among the elements by their shares of its kinetic energy.

| Frequency (THz) | All | F | Mg | K | Zn | Sn |
| --- | --- | --- | --- | --- | --- | --- |
| 0.00 to 0.57 | 0.0029 | 0.0010 | 0.0001 | 0.0006 | 0.0003 | 0.0009 |
| 0.57 to 1.14 | 0.0404 | 0.0124 | 0.0006 | 0.0047 | 0.0015 | 0.0212 |
| 1.14 to 1.71 | 0.1000 | 0.0302 | 0.0010 | 0.0120 | 0.0041 | 0.0527 |
| 1.71 to 2.28 | 0.1125 | 0.0452 | 0.0016 | 0.0289 | 0.0054 | 0.0313 |
| 2.28 to 2.84 | 0.1470 | 0.0577 | 0.0023 | 0.0511 | 0.0078 | 0.0280 |
| 2.84 to 3.41 | 0.1893 | 0.0778 | 0.0031 | 0.0731 | 0.0124 | 0.0230 |
| 3.41 to 3.98 | 0.2427 | 0.0893 | 0.0038 | 0.1228 | 0.0131 | 0.0138 |
| 3.98 to 4.55 | 0.2512 | 0.0996 | 0.0043 | 0.1232 | 0.0125 | 0.0116 |
| 4.55 to 5.12 | 0.2152 | 0.1103 | 0.0039 | 0.0802 | 0.0103 | 0.0106 |
| 5.12 to 5.69 | 0.1919 | 0.1157 | 0.0038 | 0.0500 | 0.0115 | 0.0110 |
| 5.69 to 6.26 | 0.1572 | 0.1106 | 0.0038 | 0.0223 | 0.0146 | 0.0058 |
| 6.26 to 6.83 | 0.1380 | 0.1074 | 0.0037 | 0.0109 | 0.0122 | 0.0038 |
| 6.83 to 7.39 | 0.1294 | 0.1028 | 0.0046 | 0.0060 | 0.0104 | 0.0057 |
| 7.39 to 7.96 | 0.1217 | 0.1000 | 0.0077 | 0.0039 | 0.0062 | 0.0040 |
| 7.96 to 8.53 | 0.0867 | 0.0689 | 0.0096 | 0.0022 | 0.0043 | 0.0018 |
| 8.53 to 9.10 | 0.0913 | 0.0778 | 0.0086 | 0.0015 | 0.0017 | 0.0017 |
| 9.10 to 9.67 | 0.0986 | 0.0844 | 0.0076 | 0.0014 | 0.0026 | 0.0026 |
| 9.67 to 10.24 | 0.0754 | 0.0623 | 0.0081 | 0.0010 | 0.0021 | 0.0019 |
| 10.24 to 10.81 | 0.0790 | 0.0577 | 0.0161 | 0.0011 | 0.0029 | 0.0012 |
| 10.81 to 11.38 | 0.0547 | 0.0410 | 0.0091 | 0.0006 | 0.0019 | 0.0021 |
| 11.38 to 11.94 | 0.0648 | 0.0453 | 0.0153 | 0.0005 | 0.0018 | 0.0020 |
| 11.94 to 12.51 | 0.0585 | 0.0419 | 0.0129 | 0.0003 | 0.0016 | 0.0018 |
| 12.51 to 13.08 | 0.0561 | 0.0415 | 0.0107 | 0.0002 | 0.0015 | 0.0022 |
| 13.08 to 13.65 | 0.0654 | 0.0489 | 0.0102 | 0.0002 | 0.0035 | 0.0025 |
| 13.65 to 14.22 | 0.0600 | 0.0445 | 0.0115 | 0.0003 | 0.0010 | 0.0027 |
| 14.22 to 14.79 | 0.0358 | 0.0274 | 0.0060 | 0.0002 | 0.0008 | 0.0014 |
| 14.79 to 15.36 | 0.0466 | 0.0351 | 0.0090 | 0.0003 | 0.0006 | 0.0016 |
| 15.36 to 15.93 | 0.0428 | 0.0313 | 0.0097 | 0.0003 | 0.0009 | 0.0006 |
| 15.93 to 16.49 | 0.0350 | 0.0261 | 0.0078 | 0.0002 | 0.0005 | 0.0005 |
| 16.49 to 17.06 | 0.0098 | 0.0058 | 0.0037 | 0.0001 | 0.0001 | 0.0001 |

#### Heat capacity and entropy

With x = hν/kT, a mode adds k·x²eˣ/(eˣ − 1)² to the heat capacity, k[x/(eˣ − 1) − ln(1 − e⁻ˣ)] to the entropy, and hν/2 + kT ln(1 − e⁻ˣ) to the free energy. These are averaged over the mesh, and given per atom. The mean square frequency is 60.80 THz², which corresponds to a Debye temperature of (h/k)·√(5⟨ν²⟩/3) = 483 K.

| T (K) | Free energy (meV) | Energy (meV) | Entropy (k) | Cv (k) | Cv (J/(g K)) |
| --- | --- | --- | --- | --- | --- |
| 0 | 41.91 | 41.91 | 0.0000 | 0.0000 | 0.0000 |
| 30 | 41.82 | 42.13 | 0.1187 | 0.2739 | 0.0670 |
| 40 | 41.68 | 42.45 | 0.2239 | 0.4707 | 0.1151 |
| 50 | 41.43 | 42.95 | 0.3512 | 0.6782 | 0.1659 |
| 75 | 40.29 | 44.94 | 0.7194 | 1.1551 | 0.2825 |
| 100 | 38.32 | 47.85 | 1.1060 | 1.5350 | 0.3754 |
| 125 | 35.53 | 51.49 | 1.4815 | 1.8283 | 0.4471 |
| 150 | 31.95 | 55.68 | 1.8356 | 2.0534 | 0.5021 |
| 200 | 22.64 | 65.25 | 2.4722 | 2.3605 | 0.5772 |
| 250 | 10.78 | 75.85 | 3.0206 | 2.5476 | 0.6230 |
| 300 | −3.29 | 87.10 | 3.4964 | 2.6664 | 0.6521 |
| 350 | −19.27 | 98.77 | 3.9138 | 2.7454 | 0.6714 |
| 400 | −36.95 | 110.73 | 4.2841 | 2.8000 | 0.6847 |
| 450 | −56.13 | 122.88 | 4.6163 | 2.8391 | 0.6943 |
| 500 | −76.68 | 135.18 | 4.9170 | 2.8679 | 0.7013 |
| 600 | −121.39 | 160.07 | 5.4436 | 2.9067 | 0.7108 |
| 700 | −170.28 | 185.23 | 5.8936 | 2.9307 | 0.7167 |
| 800 | −222.79 | 210.56 | 6.2861 | 2.9466 | 0.7205 |
| 900 | −278.49 | 236.00 | 6.6338 | 2.9576 | 0.7232 |
| 1000 | −337.02 | 261.52 | 6.9458 | 2.9655 | 0.7252 |

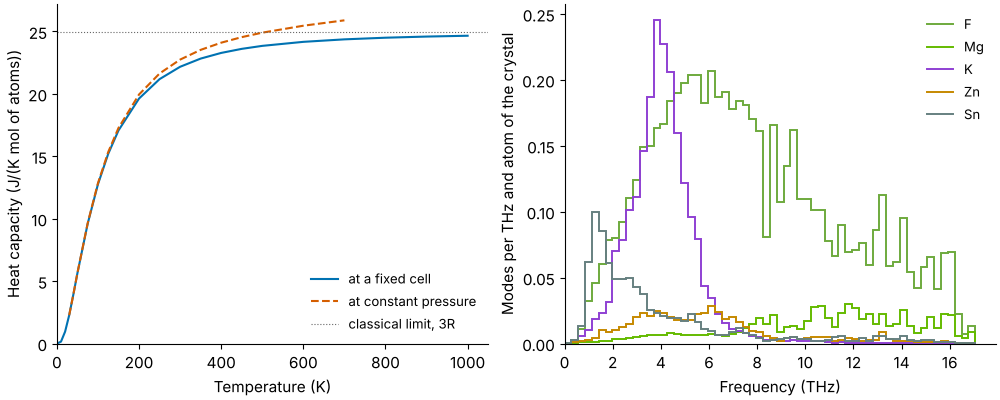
The lattice's heat capacity in ordering F3-6 (left), and the density of the phonons from which it comes, divided among the elements by their shares of each mode's kinetic energy (right). The curve at constant pressure ends before the strain from warming passes 1.7% in the mean or 3% in one direction.

#### Stiffness

The cell was strained by ±0.6% in each of the six Voigt directions, with shears as engineering strains, and its atoms were relaxed each time. x, y and z are the Cartesian axes in which the conventional cell's unit vectors are a = (1.000, 0.000, 0.000), b = (0.001, 1.000, 0.000), c = (0.219, 0.246, 0.944). Stresses are in GPa, and positive in tension.

| Strain | xx | yy | zz | yz | xz | xy | Energy (meV/atom) | Largest shift (Å) |
| --- | --- | --- | --- | --- | --- | --- | --- | --- |
| +xx | 0.451 | 0.153 | 0.097 | 0.008 | −0.028 | −0.002 | 0.133 | 0.022 |
| −xx | −0.475 | −0.160 | −0.102 | −0.009 | 0.028 | 0.003 | 0.138 | 0.023 |
| +yy | 0.154 | 0.471 | 0.112 | 0.008 | −0.008 | −0.002 | 0.139 | 0.023 |
| −yy | −0.160 | −0.497 | −0.118 | −0.008 | 0.008 | 0.002 | 0.144 | 0.023 |
| +zz | 0.098 | 0.111 | 0.233 | 0.001 | −0.006 | 0.004 | 0.069 | 0.030 |
| −zz | −0.102 | −0.120 | −0.244 | −0.004 | 0.004 | −0.004 | 0.072 | 0.030 |
| +yz | 0.008 | 0.007 | 0.001 | 0.074 | −0.025 | 0.000 | 0.023 | 0.022 |
| −yz | −0.009 | −0.008 | −0.004 | −0.076 | 0.022 | 0.000 | 0.024 | 0.023 |
| +xz | −0.028 | −0.009 | −0.006 | −0.024 | 0.093 | 0.005 | 0.029 | 0.022 |
| −xz | 0.028 | 0.007 | 0.004 | 0.022 | −0.095 | −0.005 | 0.029 | 0.022 |
| +xy | −0.003 | −0.003 | 0.004 | −0.001 | 0.004 | 0.148 | 0.045 | 0.014 |
| −xy | 0.002 | 0.000 | −0.004 | −0.001 | −0.005 | −0.148 | 0.045 | 0.014 |

Each column of the stiffness is the difference between two such stresses over 0.012. So C₁₁ = (0.451 − (−0.475))/0.012 = 77.2 GPa. Making the matrix symmetric and giving it the relaxed structure's symmetry changes no entry by more than 0.1 GPa.

| C (GPa) | xx | yy | zz | yz | xz | xy |
| --- | --- | --- | --- | --- | --- | --- |
| xx | 77.2 | 26.1 | 16.7 | 1.4 | −4.6 | −0.4 |
| yy | 26.1 | 80.6 | 19.2 | 1.3 | −1.4 | −0.3 |
| zz | 16.7 | 19.2 | 39.7 | 0.4 | −0.8 | 0.7 |
| yz | 1.4 | 1.3 | 0.4 | 12.5 | −3.9 | 0.0 |
| xz | −4.6 | −1.4 | −0.8 | −3.9 | 15.6 | 0.8 |
| xy | −0.4 | −0.3 | 0.7 | 0.0 | 0.8 | 24.7 |

Its least eigenvalue is 9.8 GPa, so it resists every strain. Its inverse is the compliance S, and one over the sum of S's upper left nine entries is the static bulk modulus under even pressure, 31.0 GPa.

#### Grüneisen parameters

The force constants were calculated again in each of the twelve strained cells. A mode with eigenvector e and angular frequency ω then has γᵢ = −⟨e|∂D/∂εᵢ|e⟩/(2ω²) = −∂ln ω/∂εᵢ, where D is the dynamical matrix, and its volume parameter is the mean of γ along x, y and z. The optical modes at Γ are these. Modes within 0.005 THz share their mean. No separate long-range electric term is added to the phonons, so the splitting of longitudinal from transverse optical modes is missing at Γ and rough near it.

| Mode | THz | Mostly | γ xx | γ yy | γ zz | γ volume |
| --- | --- | --- | --- | --- | --- | --- |
| 4 | 1.07 | Sn 49% | 1.69 | −1.00 | 1.16 | 0.62 |
| 5 | 1.13 | Sn 57% | 2.06 | 0.11 | 2.60 | 1.59 |
| 6 | 1.32 | Sn 55% | 1.68 | −0.15 | 0.71 | 0.75 |
| 7 | 1.44 | Sn 59% | 1.16 | −1.24 | 0.88 | 0.27 |
| 8 | 1.47 | F 57% | −0.12 | −7.56 | 3.93 | −1.25 |
| 9 | 1.63 | Sn 49% | 1.51 | 0.03 | 1.83 | 1.12 |
| 10 | 1.69 | F 38% | 0.87 | 1.00 | 3.24 | 1.71 |
| 11 | 1.72 | Sn 51% | 0.00 | −2.09 | 2.80 | 0.24 |
| 12 | 1.83 | F 47% | 1.57 | −1.12 | 1.74 | 0.73 |
| 13 | 1.93 | F 44% | 1.08 | −0.16 | 3.10 | 1.34 |
| 14 | 2.03 | Sn 41% | 2.05 | 1.25 | 2.01 | 1.77 |
| 15 | 2.05 | K 59% | 3.66 | 3.48 | 1.98 | 3.04 |
| 16 | 2.17 | K 40% | 2.08 | 1.72 | 1.33 | 1.71 |
| 17 | 2.24 | F 38% | 0.06 | −0.35 | 3.67 | 1.13 |
| 18 | 2.33 | F 46% | 1.87 | 0.42 | 0.86 | 1.05 |
| 19 | 2.38 | F 49% | 2.19 | −0.85 | 1.45 | 0.93 |
| 20 | 2.51 | K 38% | 1.23 | 1.06 | 1.18 | 1.16 |
| 21 | 2.53 | F 50% | 1.47 | 1.12 | 1.84 | 1.48 |
| 22 | 2.61 | F 46% | 1.70 | 0.86 | 1.25 | 1.27 |
| 23 | 2.71 | K 39% | 1.17 | 1.42 | 1.03 | 1.21 |
| 24 | 2.73 | K 44% | 1.93 | 1.07 | 0.78 | 1.26 |
| 25 | 2.88 | F 43% | 1.05 | 1.21 | 1.50 | 1.25 |
| 26 | 2.94 | F 45% | 1.30 | 0.82 | 1.04 | 1.05 |
| 27 | 2.99 | F 56% | 1.99 | 0.69 | 1.73 | 1.47 |
| 28 | 3.01 | F 44% | 0.82 | 0.79 | 2.41 | 1.34 |
| 29 | 3.08 | F 39% | 1.11 | 0.56 | 1.16 | 0.94 |
| 30 | 3.09 | F 50% | 1.78 | 1.33 | 1.18 | 1.43 |
| 31 | 3.15 | K 45% | 1.26 | 1.38 | 1.26 | 1.30 |
| 32 | 3.18 | F 49% | 1.41 | 1.79 | 1.19 | 1.46 |
| 33 | 3.19 | K 43% | 1.11 | 1.27 | 1.37 | 1.25 |
| 34 | 3.26 | K 42% | 1.72 | 1.25 | 1.93 | 1.63 |
| 35 | 3.30 | F 43% | 1.75 | 1.45 | 1.94 | 1.71 |
| 36 | 3.35 | K 46% | 1.89 | 1.28 | 1.09 | 1.42 |
| 37 | 3.41 | K 50% | 1.06 | 1.65 | 1.60 | 1.44 |
| 38 | 3.46 | F 44% | 1.69 | 1.43 | 1.29 | 1.47 |
| 39 | 3.47 | K 53% | 1.51 | 1.47 | 1.67 | 1.55 |
| 40 | 3.52 | F 44% | 1.93 | 1.22 | 1.57 | 1.57 |
| 41 | 3.55 | F 43% | 1.68 | 1.48 | 1.65 | 1.60 |
| 42 | 3.59 | K 59% | 1.55 | 1.40 | 1.35 | 1.43 |
| 43 | 3.63 | K 51% | 1.91 | 1.34 | 1.56 | 1.60 |
| 44 | 3.67 | K 64% | 1.94 | 1.48 | 1.75 | 1.73 |
| 45 | 3.72 | K 60% | 1.66 | 1.32 | 1.19 | 1.39 |
| 46 | 3.75 | K 58% | 2.24 | 1.39 | 0.87 | 1.50 |
| 47 | 3.76 | K 54% | 1.69 | 1.13 | 1.30 | 1.37 |
| 48 | 3.84 | K 56% | 1.53 | 1.72 | 1.72 | 1.65 |
| 49 | 3.87 | K 68% | 1.50 | 1.34 | 1.93 | 1.59 |
| 50 | 3.95 | K 66% | 2.05 | 1.19 | 1.34 | 1.53 |
| 51 | 3.98 | K 69% | 1.31 | 1.07 | 1.14 | 1.17 |
| 52 | 3.99 | K 49% | 1.74 | 0.89 | 1.20 | 1.28 |
| 53 | 4.01 | K 43% | 1.54 | 1.35 | 1.60 | 1.50 |
| 54 | 4.07 | K 58% | 1.64 | 1.52 | 1.57 | 1.58 |
| 55 | 4.13 | K 59% | 1.74 | 1.29 | 0.93 | 1.32 |
| 56 | 4.19 | K 54% | 1.76 | 1.30 | 1.33 | 1.46 |
| 57 | 4.23 | K 47% | 1.77 | 1.27 | 0.96 | 1.33 |
| 58 | 4.26 | K 49% | 1.62 | 1.61 | 1.63 | 1.62 |
| 59 | 4.29 | K 46% | 1.81 | 0.82 | 1.52 | 1.38 |
| 60 | 4.33 | K 70% | 2.00 | 1.42 | 1.27 | 1.56 |
| 61 | 4.35 | K 69% | 2.02 | 1.18 | 1.03 | 1.41 |
| 62 | 4.38 | F 48% | 1.88 | 1.28 | 0.85 | 1.34 |
| 63 | 4.42 | K 60% | 1.52 | 1.21 | 1.46 | 1.40 |
| 64 | 4.46 | F 52% | 2.29 | 1.11 | 1.25 | 1.55 |
| 65 | 4.48 | K 51% | 2.35 | 1.55 | 1.13 | 1.67 |
| 66 | 4.61 | K 51% | 2.00 | 1.06 | 1.66 | 1.57 |
| 67 | 4.66 | K 53% | 1.69 | 1.05 | 1.61 | 1.45 |
| 68 | 4.69 | F 48% | 1.63 | 1.34 | 2.09 | 1.68 |
| 69 | 4.73 | K 45% | 1.20 | 0.97 | 1.80 | 1.32 |
| 70 | 4.75 | K 51% | 1.32 | 1.33 | 1.51 | 1.39 |
| 71 | 4.81 | F 58% | 1.14 | 1.04 | 0.88 | 1.02 |
| 72 | 4.82 | K 49% | 1.34 | 1.24 | 1.21 | 1.26 |
| 73 | 4.90 | F 56% | 1.41 | 1.05 | 1.05 | 1.17 |
| 74 | 4.98 | F 72% | 1.61 | 1.42 | 1.13 | 1.39 |
| 75 | 5.05 | F 53% | 1.40 | 0.83 | 1.38 | 1.20 |
| 76 | 5.09 | F 55% | 1.34 | 0.76 | 1.02 | 1.04 |
| 77 | 5.16 | F 70% | 1.41 | 1.12 | 0.91 | 1.15 |
| 78 | 5.20 | F 57% | 1.49 | 1.04 | 0.80 | 1.11 |
| 79 | 5.23 | F 60% | 1.70 | 1.16 | 1.13 | 1.33 |
| 80 | 5.29 | F 59% | 1.42 | 0.98 | 1.21 | 1.20 |
| 81 | 5.30 | F 47% | 1.56 | 0.82 | 1.22 | 1.20 |
| 82 | 5.38 | F 69% | 1.10 | 0.80 | 0.94 | 0.95 |
| 83 | 5.45 | F 59% | 1.22 | 1.17 | 0.81 | 1.07 |
| 84 | 5.47 | F 66% | 1.42 | 0.83 | 0.69 | 0.98 |
| 85 | 5.52 | F 58% | 1.63 | 0.76 | 1.20 | 1.20 |
| 86 | 5.58 | F 67% | 1.83 | 0.82 | 0.47 | 1.04 |
| 87 | 5.65 | F 64% | 1.41 | 1.26 | 0.57 | 1.08 |
| 88 | 5.66 | F 62% | 0.76 | 2.64 | 0.92 | 1.44 |
| 89 | 5.69 | F 54% | 1.30 | 1.04 | 0.91 | 1.08 |
| 90 | 5.71 | F 71% | 2.12 | 0.78 | 0.75 | 1.22 |
| 91 | 5.85 | F 65% | 1.56 | 1.05 | 1.04 | 1.21 |
| 92 | 5.87 | F 82% | 1.30 | 0.52 | 1.16 | 1.00 |
| 93 | 5.94 | F 82% | 0.76 | 0.58 | 1.10 | 0.81 |
| 94 | 5.97 | F 86% | 1.01 | 0.78 | 0.87 | 0.89 |
| 95 | 6.01 | F 84% | 0.90 | 0.72 | 0.81 | 0.81 |
| 96 | 6.03 | F 79% | 0.93 | 1.12 | 1.04 | 1.03 |
| 97 | 6.05 | F 84% | 0.84 | 1.68 | 0.73 | 1.08 |
| 98 | 6.12 | F 68% | 1.56 | 0.96 | 0.86 | 1.13 |
| 99 | 6.15 | F 79% | 1.07 | 1.17 | 0.75 | 1.00 |
| 100 | 6.21 | F 85% | 1.51 | 1.36 | 0.24 | 1.04 |
| 101 | 6.28 | F 78% | 1.12 | 1.01 | 0.91 | 1.01 |
| 102 | 6.28 | F 71% | 1.12 | 1.01 | 0.91 | 1.01 |
| 103 | 6.33 | F 73% | 0.21 | 1.29 | 0.62 | 0.71 |
| 104 | 6.40 | F 74% | 1.15 | 0.90 | 0.95 | 1.00 |
| 105 | 6.42 | F 77% | 1.49 | 0.23 | 0.77 | 0.83 |
| 106 | 6.54 | F 93% | 0.83 | 0.64 | 0.57 | 0.68 |
| 107 | 6.56 | F 80% | 1.79 | 1.27 | 0.64 | 1.23 |
| 108 | 6.62 | F 82% | 1.18 | 0.48 | 0.72 | 0.79 |
| 109 | 6.72 | F 79% | 1.00 | 1.69 | 0.61 | 1.10 |
| 110 | 6.77 | F 83% | 1.07 | 1.43 | 0.53 | 1.01 |
| 111 | 6.84 | F 82% | 0.81 | 0.97 | 1.29 | 1.02 |
| 112 | 6.86 | F 83% | 1.90 | 0.58 | 0.50 | 0.99 |
| 113 | 7.16 | F 87% | 0.85 | 1.25 | 0.88 | 1.00 |
| 114 | 7.23 | F 80% | 0.62 | 0.85 | 0.84 | 0.77 |
| 115 | 7.32 | F 63% | 1.27 | 0.80 | 1.06 | 1.05 |
| 116 | 7.35 | F 81% | 0.90 | 0.75 | 1.12 | 0.92 |
| 117 | 7.44 | F 76% | 1.30 | 0.77 | 1.53 | 1.20 |
| 118 | 7.54 | F 76% | 0.92 | 0.63 | 0.84 | 0.80 |
| 119 | 7.63 | F 75% | 0.99 | 0.19 | 0.65 | 0.61 |
| 120 | 7.77 | F 86% | 0.86 | 0.66 | 1.03 | 0.85 |
| 121 | 7.84 | F 73% | 0.77 | 0.23 | 0.65 | 0.55 |
| 122 | 7.86 | F 79% | 0.86 | 0.49 | 0.51 | 0.62 |
| 123 | 8.01 | F 84% | 0.72 | 0.82 | 0.65 | 0.73 |
| 124 | 8.11 | F 75% | 1.26 | 0.93 | 0.47 | 0.89 |
| 125 | 8.13 | F 74% | 1.39 | 0.45 | 0.38 | 0.74 |
| 126 | 8.18 | F 74% | 1.32 | 0.73 | 0.40 | 0.82 |
| 127 | 8.25 | F 99% | 0.89 | 0.73 | 0.31 | 0.64 |
| 128 | 8.40 | F 55% | 1.35 | −0.04 | 0.20 | 0.50 |
| 129 | 8.63 | F 87% | 0.76 | 0.40 | 0.89 | 0.68 |
| 130 | 8.70 | F 96% | 0.72 | 0.57 | 0.67 | 0.65 |
| 131 | 8.76 | F 96% | 0.43 | 0.77 | 0.35 | 0.52 |
| 132 | 8.79 | F 93% | 1.06 | 0.23 | 0.51 | 0.60 |
| 133 | 8.95 | F 80% | 0.20 | 0.43 | 0.75 | 0.46 |
| 134 | 9.00 | F 94% | 0.52 | 0.58 | 0.53 | 0.55 |
| 135 | 9.12 | F 95% | 1.91 | 2.35 | 0.55 | 1.60 |
| 136 | 9.24 | F 91% | 0.40 | 1.48 | 0.46 | 0.78 |
| 137 | 9.27 | F 82% | 1.36 | 0.88 | 1.42 | 1.22 |
| 138 | 9.37 | F 94% | 0.94 | 0.74 | 1.24 | 0.97 |
| 139 | 9.52 | F 94% | 0.98 | 0.83 | 1.27 | 1.03 |
| 140 | 9.56 | F 76% | 1.73 | 0.59 | 0.18 | 0.83 |
| 141 | 9.74 | F 90% | 0.10 | −0.17 | −0.14 | −0.07 |
| 142 | 9.93 | F 84% | 0.37 | −0.54 | 0.13 | −0.01 |
| 143 | 10.01 | Mg 50% | 0.03 | 3.24 | 0.07 | 1.12 |
| 144 | 10.13 | F 87% | 0.29 | 0.70 | 0.38 | 0.46 |
| 145 | 10.33 | F 87% | −0.21 | 0.29 | 0.09 | 0.06 |
| 146 | 10.52 | F 43% | 0.01 | 2.85 | 0.10 | 0.99 |
| 147 | 10.61 | F 92% | 2.12 | 1.65 | 0.16 | 1.31 |
| 148 | 10.93 | F 83% | 0.11 | −0.10 | −0.19 | −0.06 |
| 149 | 11.03 | F 53% | 0.42 | 2.17 | 0.11 | 0.90 |
| 150 | 11.09 | F 73% | 0.40 | 0.54 | 0.26 | 0.40 |
| 151 | 11.33 | F 85% | −0.18 | −0.46 | 0.21 | −0.14 |
| 152 | 11.52 | F 87% | 0.07 | 0.35 | −0.01 | 0.14 |
| 153 | 11.75 | F 66% | 0.31 | 2.59 | 0.14 | 1.01 |
| 154 | 11.97 | Mg 73% | 3.85 | −0.03 | 0.13 | 1.32 |
| 155 | 12.19 | F 87% | 0.26 | 4.63 | 0.10 | 1.66 |
| 156 | 12.23 | F 86% | 0.08 | 1.55 | 0.06 | 0.56 |
| 157 | 12.61 | F 67% | 3.16 | 0.79 | 0.19 | 1.38 |
| 158 | 12.69 | Mg 50% | 2.89 | 0.16 | 0.10 | 1.05 |
| 159 | 12.75 | F 86% | 2.25 | 0.61 | 0.12 | 0.99 |
| 160 | 12.88 | F 82% | 0.83 | −0.14 | −0.20 | 0.17 |
| 161 | 13.01 | F 68% | 1.54 | 2.93 | 0.05 | 1.50 |
| 162 | 13.16 | F 82% | 1.54 | 0.26 | −0.15 | 0.55 |
| 163 | 13.17 | F 64% | 1.66 | 3.94 | 0.05 | 1.88 |
| 164 | 13.24 | F 72% | 1.98 | 1.25 | 0.23 | 1.15 |
| 165 | 13.31 | F 63% | 2.12 | 3.07 | 0.06 | 1.75 |
| 166 | 13.38 | F 75% | 0.12 | 0.41 | −0.09 | 0.14 |
| 167 | 13.48 | F 81% | 4.73 | 0.49 | −0.18 | 1.68 |
| 168 | 13.63 | F 75% | 3.16 | 0.39 | 0.22 | 1.26 |
| 169 | 13.84 | F 87% | −0.36 | −0.06 | −0.65 | −0.35 |
| 170 | 13.93 | F 85% | −0.20 | 0.42 | −0.11 | 0.03 |
| 171 | 14.13 | F 88% | 0.09 | 0.44 | 0.01 | 0.18 |
| 172 | 14.21 | F 83% | 0.45 | −0.29 | −0.04 | 0.04 |
| 173 | 14.41 | F 78% | −0.53 | 0.07 | −0.10 | −0.19 |
| 174 | 14.68 | F 77% | −0.54 | 0.33 | −0.01 | −0.07 |
| 175 | 15.16 | F 55% | −0.16 | 1.83 | 0.26 | 0.64 |
| 176 | 15.20 | Mg 51% | −0.23 | 3.57 | −0.12 | 1.07 |
| 177 | 15.33 | F 95% | 1.44 | 1.24 | 0.19 | 0.96 |
| 178 | 15.68 | F 75% | −0.02 | 0.68 | 0.52 | 0.39 |
| 179 | 15.84 | F 61% | −0.95 | −0.38 | 1.08 | −0.08 |
| 180 | 16.14 | F 87% | 0.55 | 1.00 | 0.42 | 0.66 |

Over the whole mesh, with the branches numbered by frequency at each wave vector:

| Branch | Range (THz) | Mean γ | Its standard deviation | Heat capacity at 300 K (k) | Mostly |
| --- | --- | --- | --- | --- | --- |
| 1 | 0.24 to 1.04 | 1.27 | 0.56 | 0.998 | Sn 51% |
| 2 | 0.30 to 1.18 | 1.39 | 0.34 | 0.998 | Sn 53% |
| 3 | 0.49 to 1.23 | 1.15 | 0.47 | 0.997 | Sn 56% |
| 4 | 0.92 to 1.27 | 1.18 | 0.39 | 0.997 | Sn 59% |
| 5 | 1.04 to 1.39 | 1.23 | 0.35 | 0.996 | Sn 56% |
| 6 | 1.28 to 1.51 | 1.20 | 0.30 | 0.996 | Sn 54% |
| 7 | 1.38 to 1.66 | 0.88 | 0.36 | 0.995 | Sn 49% |
| 8 | 1.50 to 1.72 | 0.91 | 0.48 | 0.994 | Sn 46% |
| 9 | 1.57 to 1.82 | 0.90 | 0.49 | 0.994 | F 40% |
| 10 | 1.63 to 1.93 | 0.93 | 0.41 | 0.993 | F 42% |
| 11 | 1.73 to 1.98 | 1.00 | 0.50 | 0.992 | F 43% |
| 12 | 1.81 to 2.06 | 1.14 | 0.43 | 0.992 | F 44% |
| 13 | 1.92 to 2.19 | 1.33 | 0.32 | 0.991 | F 43% |
| 14 | 2.03 to 2.28 | 1.71 | 0.54 | 0.990 | F 37% |
| 15 | 2.05 to 2.36 | 1.85 | 0.50 | 0.990 | K 40% |
| 16 | 2.17 to 2.40 | 1.72 | 0.43 | 0.989 | K 37% |
| 17 | 2.23 to 2.47 | 1.37 | 0.29 | 0.988 | F 40% |
| 18 | 2.27 to 2.55 | 1.17 | 0.23 | 0.988 | F 41% |
| 19 | 2.37 to 2.60 | 1.10 | 0.21 | 0.987 | F 41% |
| 20 | 2.45 to 2.64 | 1.14 | 0.16 | 0.986 | F 41% |
| 21 | 2.51 to 2.70 | 1.16 | 0.18 | 0.985 | F 40% |
| 22 | 2.60 to 2.78 | 1.22 | 0.22 | 0.985 | F 40% |
| 23 | 2.68 to 2.83 | 1.28 | 0.20 | 0.984 | F 39% |
| 24 | 2.74 to 2.88 | 1.27 | 0.17 | 0.983 | F 38% |
| 25 | 2.82 to 2.94 | 1.28 | 0.16 | 0.983 | F 39% |
| 26 | 2.87 to 2.97 | 1.27 | 0.18 | 0.982 | F 40% |
| 27 | 2.93 to 3.02 | 1.35 | 0.20 | 0.981 | F 40% |
| 28 | 2.97 to 3.08 | 1.35 | 0.20 | 0.981 | F 41% |
| 29 | 3.04 to 3.13 | 1.41 | 0.22 | 0.980 | F 42% |
| 30 | 3.08 to 3.18 | 1.36 | 0.19 | 0.979 | F 42% |
| 31 | 3.11 to 3.22 | 1.42 | 0.19 | 0.979 | F 42% |
| 32 | 3.17 to 3.27 | 1.52 | 0.19 | 0.978 | F 41% |
| 33 | 3.21 to 3.32 | 1.46 | 0.22 | 0.977 | F 41% |
| 34 | 3.24 to 3.36 | 1.50 | 0.16 | 0.977 | F 41% |
| 35 | 3.28 to 3.43 | 1.51 | 0.16 | 0.976 | K 42% |
| 36 | 3.34 to 3.49 | 1.53 | 0.19 | 0.976 | K 44% |
| 37 | 3.40 to 3.55 | 1.58 | 0.20 | 0.975 | K 46% |
| 38 | 3.44 to 3.59 | 1.55 | 0.19 | 0.974 | K 47% |
| 39 | 3.49 to 3.64 | 1.52 | 0.18 | 0.974 | K 49% |
| 40 | 3.52 to 3.68 | 1.53 | 0.16 | 0.973 | K 49% |
| 41 | 3.56 to 3.72 | 1.49 | 0.15 | 0.972 | K 47% |
| 42 | 3.59 to 3.74 | 1.47 | 0.14 | 0.972 | K 49% |
| 43 | 3.65 to 3.77 | 1.50 | 0.14 | 0.971 | K 51% |
| 44 | 3.69 to 3.82 | 1.48 | 0.15 | 0.971 | K 53% |
| 45 | 3.72 to 3.85 | 1.48 | 0.12 | 0.970 | K 53% |
| 46 | 3.75 to 3.89 | 1.54 | 0.13 | 0.969 | K 52% |
| 47 | 3.77 to 3.91 | 1.52 | 0.12 | 0.969 | K 54% |
| 48 | 3.82 to 3.96 | 1.55 | 0.13 | 0.968 | K 53% |
| 49 | 3.88 to 3.98 | 1.50 | 0.13 | 0.968 | K 53% |
| 50 | 3.93 to 4.00 | 1.46 | 0.15 | 0.967 | K 54% |
| 51 | 3.95 to 4.04 | 1.46 | 0.13 | 0.967 | K 54% |
| 52 | 4.00 to 4.09 | 1.45 | 0.13 | 0.966 | K 53% |
| 53 | 4.03 to 4.12 | 1.41 | 0.12 | 0.965 | K 51% |
| 54 | 4.07 to 4.16 | 1.39 | 0.12 | 0.965 | K 51% |
| 55 | 4.11 to 4.20 | 1.43 | 0.11 | 0.964 | K 51% |
| 56 | 4.14 to 4.26 | 1.40 | 0.09 | 0.963 | K 49% |
| 57 | 4.19 to 4.29 | 1.39 | 0.12 | 0.963 | K 49% |
| 58 | 4.22 to 4.31 | 1.37 | 0.12 | 0.962 | K 50% |
| 59 | 4.25 to 4.34 | 1.38 | 0.13 | 0.962 | K 48% |
| 60 | 4.29 to 4.37 | 1.39 | 0.13 | 0.961 | K 49% |
| 61 | 4.32 to 4.41 | 1.39 | 0.11 | 0.960 | K 50% |
| 62 | 4.36 to 4.44 | 1.37 | 0.08 | 0.960 | K 48% |
| 63 | 4.39 to 4.47 | 1.40 | 0.12 | 0.959 | K 47% |
| 64 | 4.43 to 4.53 | 1.44 | 0.11 | 0.958 | K 44% |
| 65 | 4.48 to 4.57 | 1.42 | 0.11 | 0.957 | F 45% |
| 66 | 4.52 to 4.63 | 1.39 | 0.11 | 0.957 | F 46% |
| 67 | 4.55 to 4.66 | 1.39 | 0.13 | 0.956 | F 46% |
| 68 | 4.60 to 4.72 | 1.38 | 0.14 | 0.955 | F 47% |
| 69 | 4.63 to 4.76 | 1.36 | 0.12 | 0.954 | F 48% |
| 70 | 4.68 to 4.81 | 1.33 | 0.11 | 0.954 | F 49% |
| 71 | 4.71 to 4.85 | 1.32 | 0.12 | 0.953 | F 49% |
| 72 | 4.76 to 4.88 | 1.33 | 0.14 | 0.952 | F 51% |
| 73 | 4.78 to 4.94 | 1.32 | 0.11 | 0.951 | F 51% |
| 74 | 4.83 to 5.01 | 1.30 | 0.09 | 0.950 | F 53% |
| 75 | 4.86 to 5.08 | 1.28 | 0.08 | 0.949 | F 53% |
| 76 | 4.89 to 5.13 | 1.26 | 0.09 | 0.948 | F 55% |
| 77 | 4.94 to 5.17 | 1.25 | 0.10 | 0.947 | F 58% |
| 78 | 4.96 to 5.22 | 1.21 | 0.10 | 0.946 | F 59% |
| 79 | 5.00 to 5.26 | 1.25 | 0.10 | 0.945 | F 59% |
| 80 | 5.05 to 5.29 | 1.21 | 0.09 | 0.945 | F 59% |
| 81 | 5.08 to 5.36 | 1.20 | 0.12 | 0.944 | F 59% |
| 82 | 5.15 to 5.41 | 1.19 | 0.09 | 0.943 | F 59% |
| 83 | 5.20 to 5.45 | 1.21 | 0.13 | 0.942 | F 61% |
| 84 | 5.25 to 5.49 | 1.21 | 0.12 | 0.941 | F 59% |
| 85 | 5.30 to 5.53 | 1.24 | 0.14 | 0.940 | F 60% |
| 86 | 5.38 to 5.59 | 1.23 | 0.14 | 0.938 | F 61% |
| 87 | 5.43 to 5.64 | 1.21 | 0.14 | 0.937 | F 62% |
| 88 | 5.48 to 5.69 | 1.15 | 0.11 | 0.936 | F 61% |
| 89 | 5.53 to 5.72 | 1.17 | 0.14 | 0.935 | F 63% |
| 90 | 5.61 to 5.79 | 1.16 | 0.10 | 0.934 | F 65% |
| 91 | 5.65 to 5.83 | 1.12 | 0.11 | 0.933 | F 65% |
| 92 | 5.75 to 5.88 | 1.11 | 0.11 | 0.931 | F 66% |
| 93 | 5.79 to 5.93 | 1.12 | 0.08 | 0.930 | F 69% |
| 94 | 5.90 to 5.99 | 1.12 | 0.10 | 0.928 | F 73% |
| 95 | 5.94 to 6.04 | 1.09 | 0.11 | 0.927 | F 70% |
| 96 | 6.00 to 6.13 | 1.02 | 0.11 | 0.925 | F 71% |
| 97 | 6.04 to 6.17 | 1.01 | 0.09 | 0.924 | F 72% |
| 98 | 6.10 to 6.25 | 1.01 | 0.09 | 0.923 | F 72% |
| 99 | 6.16 to 6.28 | 1.01 | 0.09 | 0.921 | F 74% |
| 100 | 6.22 to 6.38 | 1.00 | 0.08 | 0.920 | F 75% |
| 101 | 6.27 to 6.43 | 0.94 | 0.08 | 0.918 | F 74% |
| 102 | 6.32 to 6.50 | 0.92 | 0.10 | 0.917 | F 76% |
| 103 | 6.35 to 6.63 | 0.92 | 0.11 | 0.915 | F 77% |
| 104 | 6.42 to 6.67 | 0.90 | 0.13 | 0.913 | F 78% |
| 105 | 6.45 to 6.73 | 0.88 | 0.12 | 0.911 | F 80% |
| 106 | 6.56 to 6.77 | 0.90 | 0.10 | 0.910 | F 80% |
| 107 | 6.60 to 6.85 | 0.90 | 0.11 | 0.908 | F 81% |
| 108 | 6.65 to 6.93 | 0.86 | 0.09 | 0.906 | F 79% |
| 109 | 6.76 to 6.99 | 0.90 | 0.12 | 0.904 | F 80% |
| 110 | 6.80 to 7.08 | 0.83 | 0.09 | 0.902 | F 79% |
| 111 | 6.85 to 7.20 | 0.80 | 0.08 | 0.900 | F 79% |
| 112 | 6.88 to 7.25 | 0.88 | 0.07 | 0.898 | F 80% |
| 113 | 7.13 to 7.30 | 0.85 | 0.08 | 0.896 | F 80% |
| 114 | 7.19 to 7.36 | 0.86 | 0.06 | 0.894 | F 80% |
| 115 | 7.28 to 7.43 | 0.85 | 0.10 | 0.892 | F 80% |
| 116 | 7.35 to 7.50 | 0.84 | 0.12 | 0.890 | F 81% |
| 117 | 7.41 to 7.58 | 0.88 | 0.14 | 0.888 | F 82% |
| 118 | 7.50 to 7.65 | 0.87 | 0.15 | 0.886 | F 82% |
| 119 | 7.58 to 7.75 | 0.93 | 0.16 | 0.884 | F 83% |
| 120 | 7.66 to 7.84 | 0.87 | 0.09 | 0.881 | F 82% |
| 121 | 7.73 to 7.87 | 0.82 | 0.09 | 0.879 | F 84% |
| 122 | 7.80 to 7.97 | 0.78 | 0.10 | 0.877 | F 82% |
| 123 | 7.90 to 8.04 | 0.75 | 0.11 | 0.875 | F 82% |
| 124 | 7.96 to 8.14 | 0.76 | 0.09 | 0.872 | F 82% |
| 125 | 8.03 to 8.24 | 0.75 | 0.07 | 0.870 | F 80% |
| 126 | 8.17 to 8.30 | 0.76 | 0.06 | 0.867 | F 80% |
| 127 | 8.24 to 8.42 | 0.71 | 0.10 | 0.864 | F 74% |
| 128 | 8.44 to 8.63 | 0.66 | 0.11 | 0.859 | F 81% |
| 129 | 8.53 to 8.68 | 0.58 | 0.07 | 0.856 | F 81% |
| 130 | 8.66 to 8.78 | 0.64 | 0.07 | 0.853 | F 84% |
| 131 | 8.73 to 8.85 | 0.54 | 0.07 | 0.851 | F 87% |
| 132 | 8.79 to 9.01 | 0.52 | 0.06 | 0.846 | F 88% |
| 133 | 8.92 to 9.15 | 0.62 | 0.16 | 0.842 | F 86% |
| 134 | 9.00 to 9.32 | 0.58 | 0.15 | 0.838 | F 84% |
| 135 | 9.12 to 9.39 | 0.71 | 0.18 | 0.835 | F 86% |
| 136 | 9.23 to 9.45 | 0.88 | 0.29 | 0.832 | F 87% |
| 137 | 9.28 to 9.58 | 0.95 | 0.42 | 0.829 | F 87% |
| 138 | 9.37 to 9.66 | 0.82 | 0.24 | 0.827 | F 87% |
| 139 | 9.49 to 9.77 | 0.90 | 0.38 | 0.824 | F 87% |
| 140 | 9.57 to 9.90 | 0.50 | 0.18 | 0.820 | F 83% |
| 141 | 9.75 to 9.96 | 0.57 | 0.40 | 0.816 | F 85% |
| 142 | 9.91 to 10.10 | 0.28 | 0.41 | 0.812 | F 85% |
| 143 | 10.00 to 10.17 | 0.42 | 0.41 | 0.808 | F 80% |
| 144 | 10.13 to 10.35 | 0.59 | 0.28 | 0.804 | F 75% |
| 145 | 10.26 to 10.45 | 0.59 | 0.30 | 0.800 | F 75% |
| 146 | 10.34 to 10.61 | 0.99 | 0.26 | 0.795 | F 70% |
| 147 | 10.53 to 10.71 | 1.15 | 0.36 | 0.791 | F 74% |
| 148 | 10.60 to 10.96 | 0.74 | 0.32 | 0.786 | F 68% |
| 149 | 10.70 to 11.05 | 0.88 | 0.36 | 0.783 | F 74% |
| 150 | 10.82 to 11.14 | 0.69 | 0.27 | 0.779 | F 77% |
| 151 | 11.07 to 11.41 | −0.09 | 0.33 | 0.770 | F 80% |
| 152 | 11.14 to 11.66 | 0.49 | 0.34 | 0.764 | F 75% |
| 153 | 11.32 to 11.74 | 0.79 | 0.17 | 0.759 | F 71% |
| 154 | 11.43 to 12.00 | 0.91 | 0.36 | 0.754 | F 59% |
| 155 | 11.51 to 12.20 | 1.01 | 0.33 | 0.747 | F 65% |
| 156 | 11.58 to 12.37 | 1.19 | 0.43 | 0.743 | F 72% |
| 157 | 11.73 to 12.49 | 1.11 | 0.51 | 0.736 | F 75% |
| 158 | 11.76 to 12.69 | 1.27 | 0.29 | 0.732 | F 66% |
| 159 | 12.03 to 12.84 | 1.17 | 0.39 | 0.727 | F 70% |
| 160 | 12.20 to 12.90 | 1.03 | 0.45 | 0.722 | F 78% |
| 161 | 12.40 to 13.00 | 0.72 | 0.67 | 0.715 | F 79% |
| 162 | 12.55 to 13.11 | 1.11 | 0.78 | 0.709 | F 74% |
| 163 | 12.81 to 13.23 | 0.89 | 0.83 | 0.704 | F 75% |
| 164 | 13.11 to 13.34 | 0.43 | 0.65 | 0.698 | F 77% |
| 165 | 13.25 to 13.41 | 0.26 | 0.66 | 0.694 | F 76% |
| 166 | 13.40 to 13.69 | 0.24 | 0.49 | 0.686 | F 72% |
| 167 | 13.46 to 14.00 | 0.61 | 0.35 | 0.678 | F 72% |
| 168 | 13.64 to 14.15 | 0.55 | 0.30 | 0.672 | F 73% |
| 169 | 13.82 to 14.27 | 0.12 | 0.42 | 0.667 | F 74% |
| 170 | 13.96 to 14.68 | 0.22 | 0.30 | 0.661 | F 77% |
| 171 | 14.03 to 14.82 | 0.51 | 0.34 | 0.656 | F 76% |
| 172 | 14.24 to 14.95 | 0.81 | 0.26 | 0.645 | F 77% |
| 173 | 14.40 to 15.26 | 0.71 | 0.35 | 0.636 | F 82% |
| 174 | 14.67 to 15.35 | 0.42 | 0.24 | 0.629 | F 76% |
| 175 | 15.09 to 15.52 | 0.34 | 0.23 | 0.622 | F 67% |
| 176 | 15.33 to 15.83 | 0.72 | 0.21 | 0.610 | F 77% |
| 177 | 15.37 to 15.99 | 0.82 | 0.22 | 0.604 | F 71% |
| 178 | 15.69 to 16.11 | 0.32 | 0.25 | 0.597 | F 68% |
| 179 | 15.87 to 16.26 | 0.70 | 0.24 | 0.591 | F 83% |
| 180 | 15.99 to 17.06 | 0.89 | 0.41 | 0.573 | F 63% |

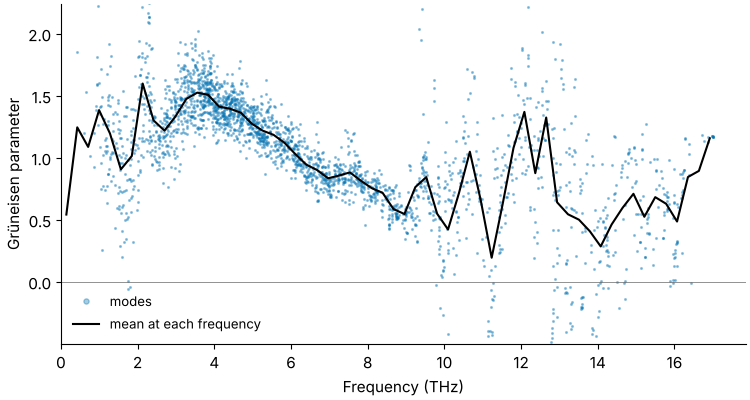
The volume Grüneisen parameters of 2,500 modes of ordering F3-6 picked at random from the mesh, of which 17 lie outside the plot. A positive one softens as the crystal swells. Modes with a negative one hold 2.1% of the heat capacity at 300 K.

#### Expansion to first order

Warming at a fixed cell builds up a thermal pressure, positive in compression, whose slope with temperature is Σ c·γᵢ/V over the modes, where c is a mode's heat capacity. Letting the cell yield turns that into α = S·Σ c·γ/V. At 300 K, Cv = 2.6664 k per atom and V = 15.398 Å³ per atom, so Cv/V = 2.3908 MPa/K.

| Direction | γ, weighted by heat capacity | Thermal pressure's slope (MPa/K) | α (10⁻⁶/K) |
| --- | --- | --- | --- |
| xx | 1.284 | 3.070 | 27.06 |
| yy | 1.008 | 2.410 | 11.23 |
| zz | 0.968 | 2.315 | 41.61 |
| yz | 0.010 | 0.025 | −3.62 |
| xz | −0.067 | −0.161 | 0.31 |
| xy | −0.047 | −0.113 | −5.10 |

The first three add up to a volume coefficient of 79.9×10⁻⁶/K, and the shears are engineering strains. The tensor's principal values are 10.7, 27.4, 41.7×10⁻⁶/K. Zero-point motion alone swells the static cell by 1.10% in volume. The heat capacity at constant pressure adds T·V·α·C·α, which is 0.0692 k per atom at 300 K.

| T (K) | γ = αBV/Cv | α along a (10⁻⁶/K) | along b | along c | α volume | Volume over the static one (%) | Cp (J/(K mol of atoms)) |
| --- | --- | --- | --- | --- | --- | --- | --- |
| 30 | 1.376 | 2.95 | 0.08 | 7.40 | 10.88 | 1.109 | 2.278 |
| 40 | 1.370 | 5.24 | 0.46 | 12.01 | 18.62 | 1.124 | 3.918 |
| 50 | 1.348 | 7.65 | 1.03 | 16.31 | 26.40 | 1.146 | 5.650 |
| 75 | 1.277 | 12.93 | 2.68 | 24.63 | 42.60 | 1.233 | 9.645 |
| 100 | 1.214 | 16.80 | 4.33 | 29.82 | 53.82 | 1.355 | 12.849 |
| 125 | 1.165 | 19.62 | 5.82 | 32.93 | 61.52 | 1.500 | 15.342 |
| 150 | 1.129 | 21.70 | 7.12 | 34.82 | 66.93 | 1.661 | 17.274 |
| 200 | 1.081 | 24.43 | 9.08 | 36.74 | 73.71 | 2.014 | 19.952 |
| 250 | 1.054 | 26.05 | 10.37 | 37.59 | 77.55 | 2.393 | 21.633 |
| 300 | 1.038 | 27.06 | 11.22 | 38.02 | 79.90 | 2.787 | 22.746 |
| 350 | 1.027 | 27.72 | 11.81 | 38.26 | 81.42 | 3.191 | 23.525 |
| 400 | 1.020 | 28.17 | 12.22 | 38.41 | 82.46 | 3.600 | 24.100 |
| 450 | 1.015 | 28.49 | 12.51 | 38.51 | 83.19 | 4.015 | 24.544 |
| 500 | 1.011 | 28.73 | 12.73 | 38.57 | 83.73 | 4.432 | 24.903 |
| 600 | 1.006 | 29.05 | 13.03 | 38.66 | 84.44 | 5.273 | 25.459 |
| 700 | 1.003 | 29.24 | 13.22 | 38.71 | 84.89 | 6.120 | 25.891 |

Under 30 K the mesh is too coarse for the few modes that count. By 800 K the strain from warming has passed 1.7% in the mean or 3% in one direction, and a theory of first order gives no value.

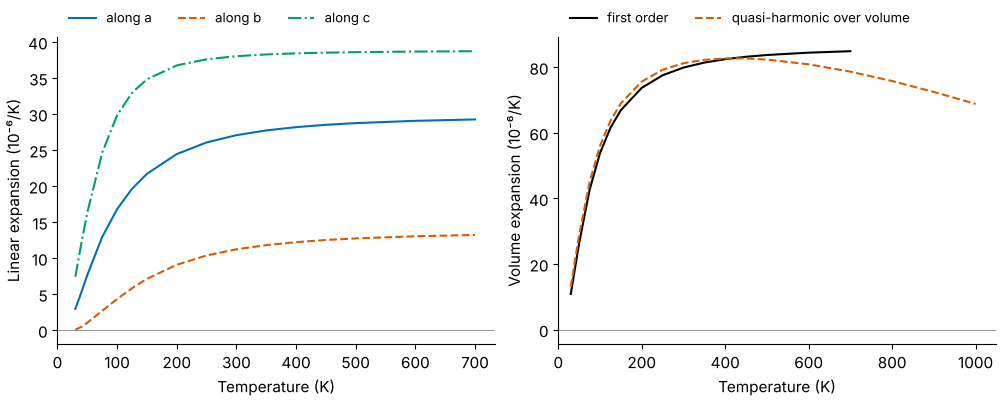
The coefficients of thermal expansion of ordering F3-6, along the conventional cell's axes to first order (left) and of its volume (right). The first-order curves end before the strain from warming passes 1.7% in the mean or 3% in one direction. The quasi-harmonic curve ends where its least free energy leaves the volumes in the fit, or at 1,000 K.

#### The quasi-harmonic approximation over volume

At each of these volumes the cell's shape and the atoms were relaxed in the static potential, and the phonons were calculated again. Energies are in meV per atom, the static one being measured from the static minimum.

| Change (%) | Volume (Å³/atom) | Static energy | Static pressure (GPa) | Lowest mode (THz) | Mean (THz) | Phonons' free energy at 0 K | 300 K | 600 K | 900 K | In the fit |
| --- | --- | --- | --- | --- | --- | --- | --- | --- | --- | --- |
| −3.5 | 14.859 | 1.98 | 1.232 | 0.28 | 6.953 | 43.14 | −0.26 | −115.68 | −270.04 | yes |
| −2.0 | 15.090 | 0.62 | 0.663 | 0.26 | 6.865 | 42.59 | −1.60 | −118.19 | −273.76 | yes |
| −1.0 | 15.244 | 0.15 | 0.319 | 0.24 | 6.808 | 42.24 | −2.48 | −119.87 | −276.24 | yes |
| 0.0 | 15.398 | 0.00 | 0.000 | 0.24 | 6.756 | 41.91 | −3.29 | −121.38 | −278.49 | yes |
| 1.0 | 15.552 | 0.15 | −0.299 | 0.24 | 6.703 | 41.59 | −4.14 | −123.00 | −280.89 | yes |
| 2.0 | 15.706 | 0.57 | −0.573 | 0.22 | 6.652 | 41.27 | −5.01 | −124.67 | −283.37 | yes |
| 3.5 | 15.937 | 1.66 | −0.940 | 0.23 | 6.582 | 40.83 | −6.20 | −126.93 | −286.73 | yes |
| 5.0 | 16.168 | 3.25 | −1.253 | 0.20 | 6.518 | 40.44 | −7.33 | −129.10 | −289.95 | yes |
| 7.0 | 16.476 | 5.97 | −1.536 | 0.17 | 6.459 | 40.07 | −8.47 | −131.29 | −293.21 | yes |
| 9.5 | 16.861 | 9.95 | −1.734 | 0.12 | 6.406 | 39.74 | −9.66 | −133.60 | −296.65 | yes |

The static energy is fitted by a third-order Birch–Murnaghan curve, which gives the calculated pressures within 0.09 GPa, and the phonons' free energy by a parabola, which misses it at 300 K by at most 0.150 meV per atom. Their sum F is least at the equilibrium volume. There B = V·∂²F/∂V², α = (∂s/∂V)/B with s the entropy, and Cp = Cv + T·V·B·α².

| T (K) | Volume (Å³/atom) | B (GPa) | α volume (10⁻⁶/K) | The same to first order | Cp (J/(K mol of atoms)) |
| --- | --- | --- | --- | --- | --- |
| 0 | 15.5556 | 30.6 | 0.0 | 0.0 | 0.000 |
| 50 | 15.5641 | 30.5 | 28.9 | 26.4 | 5.782 |
| 75 | 15.5786 | 30.3 | 45.0 | 42.6 | 9.796 |
| 100 | 15.5981 | 30.0 | 56.0 | 53.8 | 12.998 |
| 125 | 15.6216 | 29.8 | 63.7 | 61.5 | 15.482 |
| 150 | 15.6477 | 29.5 | 69.0 | 66.9 | 17.402 |
| 200 | 15.7047 | 28.9 | 75.6 | 73.7 | 20.052 |
| 250 | 15.7658 | 28.4 | 79.2 | 77.6 | 21.702 |
| 300 | 15.8293 | 27.9 | 81.2 | 79.9 | 22.781 |
| 350 | 15.8939 | 27.5 | 82.3 | 81.4 | 23.523 |
| 400 | 15.9599 | 27.1 | 82.7 | 82.5 | 24.056 |
| 450 | 16.0260 | 26.7 | 82.7 | 83.2 | 24.455 |
| 500 | 16.0921 | 26.3 | 82.3 | 83.7 | 24.761 |
| 600 | 16.2242 | 25.8 | 80.9 | 84.4 | 25.196 |
| 700 | 16.3543 | 25.3 | 78.6 | 84.9 | 25.481 |
| 800 | 16.4809 | 25.1 | 75.8 | none | 25.670 |
| 900 | 16.6035 | 24.9 | 72.5 | none | 25.794 |
| 1000 | 16.7216 | 25.0 | 68.8 | none | 25.868 |

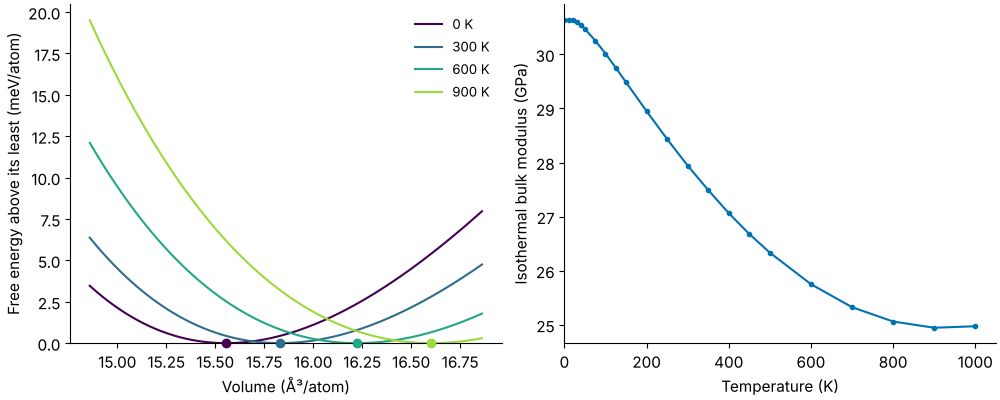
The fitted quasi-harmonic free energy of ordering F3-6 against volume, each curve measured from its own lowest value, with a dot on each minimum that lies inside the range (left). The bulk modulus is the curvature at the minimum (right).

#### Error bars

The first-order calculation was repeated with a supercell of 1140 atoms, a mesh of 6×6×4 and strains of ±1.0%. Its lowest mode is 0.20 THz. At 300 K the two runs give the following.

| Run | α along a (10⁻⁶/K) | along b | along c | α volume | γ = αBV/Cv | Static B (GPa) | Cp (J/(K mol of atoms)) | Entropy (J/(K mol of atoms)) |
| --- | --- | --- | --- | --- | --- | --- | --- | --- |
| Main | 27.06 | 11.22 | 38.02 | 79.90 | 1.04 | 31.05 | 22.75 | 29.07 |
| Repeated | 26.40 | 10.19 | 40.79 | 82.62 | 1.07 | 30.96 | 22.78 | 29.08 |

The fit over volume was repeated without an outer volume.

| Fit | B (GPa) | α volume (10⁻⁶/K) |
| --- | --- | --- |
| All volumes | 27.94 | 81.22 |
| Without the smallest | 28.88 | 79.70 |
| Without the largest | 27.65 | 83.82 |

| Value | Source | Arithmetic | Change |
| --- | --- | --- | --- |
| Volume expansion, first order (10⁻⁶/K) | supercell, mesh and strain | 82.62 − 79.90 | 2.72 |
| Volume expansion, first order (10⁻⁶/K) | the two theories | 81.22 − 79.90 | 1.32 |
| Volume expansion, quasi-harmonic over volume (10⁻⁶/K) | the two theories | 79.90 − 81.22 | −1.32 |
| Volume expansion, quasi-harmonic over volume (10⁻⁶/K) | the fit's range | 83.82 − 81.22 | 2.60 |
| Grüneisen parameter, αBV/Cv | supercell, mesh and strain | 1.07 − 1.04 | 0.03 |
| Grüneisen parameter, αBV/Cv | the two theories | 1.32 × 0.0130, which is BV/Cv in 10⁶ K | 0.02 |
| Cp (J/(K mol of atoms)) | supercell, mesh and strain | 22.78 − 22.75 | 0.03 |
| Cp (J/(K mol of atoms)) | the expansion's bar | 2 × 3.02/79.90 × 0.58, which is Cp − Cv | 0.04 |
| Vibrational entropy (J/(K mol of atoms)) | supercell, mesh and strain | 29.08 − 29.07 | 0.01 |
| Static bulk modulus (GPa) | supercell, mesh and strain | 30.96 − 31.05 | −0.09 |
| Bulk modulus, quasi-harmonic over volume (GPa) | the fit's range | 28.88 − 27.94 | 0.94 |

A value's bar is the root of the sum of the squares of its changes, and at least one in the last place that is printed.

### Ordering F3-1

The ordering (P1, 60 atoms) was taken from DFT and relaxed again in the learned potential, since phonons need a structure at rest in the forces that are used. Its volume went from 15.210 to 15.405 Å³ per atom, a change of 1.3%, and the furthest that an atom moved within the cell was 0.155 Å. The conventional cell is then a = 8.039, b = 8.096 and c = 15.056 Å, with α = 75.7°, β = 77.2° and γ = 90.0°.

The force constants come from moving each of the 60 atoms of the primitive cell by ±0.02 Å along three axes, in a supercell of 2760 atoms whose shortest repeat is 37.6 Å. On a mesh of 8×8×4 wave vectors, which avoids Γ, the frequencies reach 17.41 THz and average 6.76 THz. The lowest is 0.23 THz, so none is imaginary.

The mesh's modes are spread as follows, per atom of the crystal. Each mode is divided among the elements by their shares of its kinetic energy.

| Frequency (THz) | All | F | Mg | K | Zn | Sn |
| --- | --- | --- | --- | --- | --- | --- |
| 0.00 to 0.58 | 0.0034 | 0.0011 | 0.0002 | 0.0007 | 0.0003 | 0.0011 |
| 0.58 to 1.16 | 0.0466 | 0.0141 | 0.0007 | 0.0053 | 0.0016 | 0.0250 |
| 1.16 to 1.74 | 0.0979 | 0.0307 | 0.0010 | 0.0115 | 0.0045 | 0.0502 |
| 1.74 to 2.32 | 0.1202 | 0.0487 | 0.0018 | 0.0324 | 0.0058 | 0.0316 |
| 2.32 to 2.90 | 0.1538 | 0.0631 | 0.0024 | 0.0518 | 0.0081 | 0.0284 |
| 2.90 to 3.48 | 0.2010 | 0.0834 | 0.0033 | 0.0784 | 0.0131 | 0.0228 |
| 3.48 to 4.06 | 0.2529 | 0.0900 | 0.0039 | 0.1332 | 0.0118 | 0.0140 |
| 4.06 to 4.64 | 0.2616 | 0.1051 | 0.0042 | 0.1266 | 0.0137 | 0.0119 |
| 4.64 to 5.22 | 0.2177 | 0.1146 | 0.0037 | 0.0762 | 0.0111 | 0.0121 |
| 5.22 to 5.80 | 0.1796 | 0.1146 | 0.0033 | 0.0412 | 0.0112 | 0.0092 |
| 5.80 to 6.38 | 0.1643 | 0.1198 | 0.0041 | 0.0165 | 0.0189 | 0.0050 |
| 6.38 to 6.96 | 0.1296 | 0.1045 | 0.0033 | 0.0076 | 0.0102 | 0.0040 |
| 6.96 to 7.55 | 0.1232 | 0.0994 | 0.0048 | 0.0053 | 0.0079 | 0.0059 |
| 7.55 to 8.13 | 0.1148 | 0.0934 | 0.0082 | 0.0036 | 0.0064 | 0.0033 |
| 8.13 to 8.71 | 0.0911 | 0.0734 | 0.0104 | 0.0019 | 0.0039 | 0.0016 |
| 8.71 to 9.29 | 0.0939 | 0.0800 | 0.0076 | 0.0017 | 0.0027 | 0.0019 |
| 9.29 to 9.87 | 0.0781 | 0.0683 | 0.0065 | 0.0012 | 0.0008 | 0.0013 |
| 9.87 to 10.45 | 0.0729 | 0.0629 | 0.0068 | 0.0008 | 0.0008 | 0.0016 |
| 10.45 to 11.03 | 0.0824 | 0.0558 | 0.0206 | 0.0012 | 0.0029 | 0.0019 |
| 11.03 to 11.61 | 0.0637 | 0.0471 | 0.0116 | 0.0005 | 0.0016 | 0.0030 |
| 11.61 to 12.19 | 0.0564 | 0.0379 | 0.0149 | 0.0005 | 0.0014 | 0.0018 |
| 12.19 to 12.77 | 0.0656 | 0.0468 | 0.0136 | 0.0003 | 0.0034 | 0.0016 |
| 12.77 to 13.35 | 0.0755 | 0.0574 | 0.0109 | 0.0002 | 0.0039 | 0.0032 |
| 13.35 to 13.93 | 0.0576 | 0.0418 | 0.0122 | 0.0002 | 0.0012 | 0.0022 |
| 13.93 to 14.51 | 0.0286 | 0.0232 | 0.0028 | 0.0001 | 0.0004 | 0.0022 |
| 14.51 to 15.09 | 0.0434 | 0.0334 | 0.0074 | 0.0003 | 0.0008 | 0.0015 |
| 15.09 to 15.67 | 0.0618 | 0.0455 | 0.0132 | 0.0004 | 0.0011 | 0.0015 |
| 15.67 to 16.25 | 0.0431 | 0.0324 | 0.0096 | 0.0002 | 0.0006 | 0.0003 |
| 16.25 to 16.83 | 0.0098 | 0.0060 | 0.0035 | 0.0001 | 0.0001 | 0.0001 |
| 16.83 to 17.41 | 0.0095 | 0.0055 | 0.0038 | 0.0001 | 0.0000 | 0.0001 |

#### Heat capacity and entropy

With x = hν/kT, a mode adds k·x²eˣ/(eˣ − 1)² to the heat capacity, k[x/(eˣ − 1) − ln(1 − e⁻ˣ)] to the entropy, and hν/2 + kT ln(1 − e⁻ˣ) to the free energy. These are averaged over the mesh, and given per atom. The mean square frequency is 61.05 THz², which corresponds to a Debye temperature of (h/k)·√(5⟨ν²⟩/3) = 484 K.

| T (K) | Free energy (meV) | Energy (meV) | Entropy (k) | Cv (k) | Cv (J/(g K)) |
| --- | --- | --- | --- | --- | --- |
| 0 | 41.92 | 41.92 | 0.0000 | 0.0000 | 0.0000 |
| 30 | 41.83 | 42.14 | 0.1201 | 0.2763 | 0.0676 |
| 40 | 41.68 | 42.46 | 0.2262 | 0.4746 | 0.1161 |
| 50 | 41.43 | 42.96 | 0.3545 | 0.6832 | 0.1671 |
| 75 | 40.28 | 44.96 | 0.7248 | 1.1601 | 0.2837 |
| 100 | 38.30 | 47.89 | 1.1126 | 1.5383 | 0.3762 |
| 125 | 35.49 | 51.53 | 1.4887 | 1.8299 | 0.4475 |
| 150 | 31.90 | 55.72 | 1.8430 | 2.0539 | 0.5023 |
| 200 | 22.55 | 65.29 | 2.4795 | 2.3600 | 0.5771 |
| 250 | 10.66 | 75.89 | 3.0279 | 2.5468 | 0.6228 |
| 300 | −3.43 | 87.14 | 3.5035 | 2.6657 | 0.6519 |
| 350 | −19.45 | 98.80 | 3.9207 | 2.7447 | 0.6712 |
| 400 | −37.15 | 110.75 | 4.2910 | 2.7994 | 0.6846 |
| 450 | −56.37 | 122.90 | 4.6231 | 2.8385 | 0.6941 |
| 500 | −76.95 | 135.20 | 4.9237 | 2.8675 | 0.7012 |
| 600 | −121.71 | 160.09 | 5.4503 | 2.9063 | 0.7107 |
| 700 | −170.66 | 185.25 | 5.9002 | 2.9304 | 0.7166 |
| 800 | −223.23 | 210.57 | 6.2926 | 2.9464 | 0.7205 |
| 900 | −278.99 | 236.01 | 6.6403 | 2.9574 | 0.7232 |
| 1000 | −337.57 | 261.53 | 6.9524 | 2.9654 | 0.7252 |

#### Stiffness

The cell was strained by ±0.6% in each of the six Voigt directions, with shears as engineering strains, and its atoms were relaxed each time. x, y and z are the Cartesian axes in which the conventional cell's unit vectors are a = (1.000, 0.000, 0.000), b = (0.001, 1.000, 0.000), c = (0.222, 0.247, 0.943). Stresses are in GPa, and positive in tension.

| Strain | xx | yy | zz | yz | xz | xy | Energy (meV/atom) | Largest shift (Å) |
| --- | --- | --- | --- | --- | --- | --- | --- | --- |
| +xx | 0.456 | 0.147 | 0.099 | 0.010 | −0.027 | −0.002 | 0.135 | 0.020 |
| −xx | −0.481 | −0.155 | −0.105 | −0.010 | 0.027 | 0.002 | 0.139 | 0.020 |
| +yy | 0.148 | 0.473 | 0.112 | 0.007 | −0.008 | −0.002 | 0.140 | 0.023 |
| −yy | −0.154 | −0.499 | −0.119 | −0.006 | 0.008 | 0.002 | 0.145 | 0.025 |
| +zz | 0.100 | 0.111 | 0.230 | 0.000 | −0.006 | 0.004 | 0.069 | 0.030 |
| −zz | −0.105 | −0.121 | −0.244 | −0.001 | 0.005 | −0.005 | 0.072 | 0.029 |
| +yz | 0.009 | 0.006 | −0.001 | 0.073 | −0.025 | 0.000 | 0.023 | 0.023 |
| −yz | −0.011 | −0.007 | −0.002 | −0.073 | 0.023 | 0.000 | 0.023 | 0.023 |
| +xz | −0.028 | −0.009 | −0.007 | −0.024 | 0.094 | 0.006 | 0.029 | 0.022 |
| −xz | 0.026 | 0.007 | 0.004 | 0.024 | −0.095 | −0.005 | 0.029 | 0.022 |
| +xy | −0.003 | −0.004 | 0.004 | 0.000 | 0.005 | 0.150 | 0.045 | 0.014 |
| −xy | 0.001 | 0.001 | −0.005 | 0.000 | −0.006 | −0.150 | 0.045 | 0.013 |

Each column of the stiffness is the difference between two such stresses over 0.012. So C₁₁ = (0.456 − (−0.481))/0.012 = 78.0 GPa. Making the matrix symmetric and giving it the relaxed structure's symmetry changes no entry by more than 0.1 GPa.

| C (GPa) | xx | yy | zz | yz | xz | xy |
| --- | --- | --- | --- | --- | --- | --- |
| xx | 78.0 | 25.2 | 17.0 | 1.6 | −4.5 | −0.3 |
| yy | 25.2 | 81.0 | 19.3 | 1.1 | −1.3 | −0.4 |
| zz | 17.0 | 19.3 | 39.5 | 0.1 | −0.9 | 0.7 |
| yz | 1.6 | 1.1 | 0.1 | 12.1 | −4.0 | 0.0 |
| xz | −4.5 | −1.3 | −0.9 | −4.0 | 15.7 | 0.9 |
| xy | −0.3 | −0.4 | 0.7 | 0.0 | 0.9 | 25.0 |

Its least eigenvalue is 9.5 GPa, so it resists every strain. Its inverse is the compliance S, and one over the sum of S's upper left nine entries is the static bulk modulus under even pressure, 31.1 GPa.

#### Grüneisen parameters

The force constants were calculated again in each of the twelve strained cells. A mode with eigenvector e and angular frequency ω then has γᵢ = −⟨e|∂D/∂εᵢ|e⟩/(2ω²) = −∂ln ω/∂εᵢ, where D is the dynamical matrix, and its volume parameter is the mean of γ along x, y and z. The optical modes at Γ are these. Modes within 0.005 THz share their mean. No separate long-range electric term is added to the phonons, so the splitting of longitudinal from transverse optical modes is missing at Γ and rough near it.

| Mode | THz | Mostly | γ xx | γ yy | γ zz | γ volume |
| --- | --- | --- | --- | --- | --- | --- |
| 4 | 1.03 | Sn 46% | 3.24 | −4.00 | 2.03 | 0.42 |
| 5 | 1.13 | Sn 59% | 1.64 | 0.04 | 2.46 | 1.38 |
| 6 | 1.30 | Sn 59% | 1.88 | 0.55 | 4.23 | 2.22 |
| 7 | 1.42 | Sn 62% | 1.16 | −0.91 | 1.14 | 0.46 |
| 8 | 1.51 | F 53% | 0.31 | −3.65 | 3.02 | −0.11 |
| 9 | 1.64 | Sn 47% | 0.79 | −0.84 | 2.65 | 0.87 |
| 10 | 1.67 | Sn 46% | 0.20 | 0.31 | 3.10 | 1.21 |
| 11 | 1.74 | F 48% | −0.20 | −3.37 | 3.40 | −0.06 |
| 12 | 1.83 | F 54% | 1.14 | −2.27 | 3.07 | 0.64 |
| 13 | 1.93 | F 46% | 0.52 | −0.04 | 3.05 | 1.18 |
| 14 | 2.03 | Sn 45% | 1.93 | 0.86 | 2.06 | 1.62 |
| 15 | 2.04 | K 62% | 3.83 | 3.83 | 2.45 | 3.37 |
| 16 | 2.14 | F 35% | 1.43 | 0.65 | 1.28 | 1.12 |
| 17 | 2.21 | F 35% | 0.35 | −0.30 | 3.19 | 1.08 |
| 18 | 2.31 | F 50% | 1.10 | 0.32 | 1.54 | 0.99 |
| 19 | 2.34 | F 53% | 2.42 | −0.87 | 1.61 | 1.05 |
| 20 | 2.48 | F 41% | 1.07 | 0.79 | 1.82 | 1.23 |
| 21 | 2.53 | F 47% | 1.49 | 1.38 | 2.00 | 1.62 |
| 22 | 2.58 | F 43% | 1.01 | 0.71 | 1.71 | 1.14 |
| 23 | 2.69 | K 44% | 2.04 | 1.78 | 0.91 | 1.58 |
| 24 | 2.75 | K 38% | 0.59 | 0.90 | 1.04 | 0.84 |
| 25 | 2.81 | F 65% | 0.02 | −0.94 | 2.03 | 0.37 |
| 26 | 2.86 | F 37% | 0.88 | 1.13 | 0.99 | 1.00 |
| 27 | 2.98 | F 46% | 2.04 | 1.13 | 1.73 | 1.63 |
| 28 | 3.00 | F 43% | 1.60 | 2.10 | 2.04 | 1.91 |
| 29 | 3.05 | F 44% | 1.35 | 1.30 | 1.47 | 1.37 |
| 30 | 3.07 | F 41% | 1.42 | 1.00 | 1.90 | 1.44 |
| 31 | 3.13 | F 50% | 1.07 | 0.58 | 0.81 | 0.82 |
| 32 | 3.15 | F 37% | 1.15 | 1.23 | 1.30 | 1.23 |
| 33 | 3.22 | K 39% | 1.82 | 1.51 | 1.71 | 1.68 |
| 34 | 3.25 | K 59% | 1.59 | 1.53 | 1.38 | 1.50 |
| 35 | 3.31 | F 40% | 1.71 | 1.21 | 1.63 | 1.52 |
| 36 | 3.32 | K 49% | 2.08 | 1.73 | 0.98 | 1.60 |
| 37 | 3.38 | K 42% | 1.35 | 1.48 | 1.92 | 1.58 |
| 38 | 3.43 | K 45% | 1.62 | 1.45 | 2.36 | 1.81 |
| 39 | 3.46 | K 57% | 1.92 | 1.61 | 1.45 | 1.66 |
| 40 | 3.49 | K 50% | 1.78 | 1.62 | 1.54 | 1.65 |
| 41 | 3.50 | K 45% | 1.78 | 1.62 | 1.54 | 1.65 |
| 42 | 3.59 | K 62% | 1.92 | 1.32 | 1.33 | 1.52 |
| 43 | 3.62 | K 56% | 1.68 | 1.24 | 1.29 | 1.41 |
| 44 | 3.67 | K 61% | 1.50 | 1.47 | 1.50 | 1.49 |
| 45 | 3.71 | K 71% | 2.12 | 1.25 | 1.20 | 1.52 |
| 46 | 3.77 | K 45% | 1.56 | 1.44 | 1.40 | 1.47 |
| 47 | 3.79 | K 56% | 1.57 | 1.15 | 0.79 | 1.17 |
| 48 | 3.84 | K 59% | 2.15 | 0.80 | 1.46 | 1.47 |
| 49 | 3.88 | K 76% | 1.68 | 1.22 | 1.96 | 1.62 |
| 50 | 3.93 | K 60% | 1.53 | 1.21 | 1.06 | 1.27 |
| 51 | 3.94 | K 67% | 1.36 | 1.57 | 1.30 | 1.41 |
| 52 | 3.98 | K 61% | 2.06 | 1.26 | 1.74 | 1.69 |
| 53 | 4.04 | K 52% | 1.43 | 1.37 | 1.12 | 1.31 |
| 54 | 4.06 | K 57% | 1.42 | 0.99 | 1.09 | 1.17 |
| 55 | 4.12 | K 51% | 1.60 | 1.73 | 1.37 | 1.57 |
| 56 | 4.17 | F 48% | 2.03 | 1.16 | 1.03 | 1.41 |
| 57 | 4.18 | K 49% | 2.18 | 1.29 | 1.23 | 1.56 |
| 58 | 4.20 | K 54% | 1.48 | 1.41 | 1.38 | 1.43 |
| 59 | 4.27 | K 58% | 1.60 | 1.11 | 1.11 | 1.27 |
| 60 | 4.29 | K 79% | 1.63 | 1.27 | 0.86 | 1.25 |
| 61 | 4.31 | K 50% | 2.09 | 1.01 | 1.78 | 1.63 |
| 62 | 4.35 | K 65% | 1.99 | 1.28 | 1.47 | 1.58 |
| 63 | 4.40 | K 62% | 1.73 | 1.62 | 1.38 | 1.58 |
| 64 | 4.43 | F 48% | 2.33 | 1.06 | 1.65 | 1.68 |
| 65 | 4.47 | K 47% | 1.64 | 1.18 | 1.56 | 1.46 |
| 66 | 4.58 | K 55% | 1.70 | 1.20 | 1.47 | 1.46 |
| 67 | 4.63 | F 49% | 1.88 | 1.16 | 1.83 | 1.62 |
| 68 | 4.68 | K 50% | 1.51 | 1.19 | 1.63 | 1.44 |
| 69 | 4.72 | F 48% | 1.07 | 0.95 | 1.99 | 1.34 |
| 70 | 4.74 | F 44% | 1.20 | 1.19 | 1.11 | 1.16 |
| 71 | 4.79 | F 54% | 0.87 | 1.09 | 1.47 | 1.14 |
| 72 | 4.81 | K 50% | 1.30 | 1.25 | 1.39 | 1.31 |
| 73 | 4.87 | F 60% | 1.56 | 1.16 | 0.95 | 1.22 |
| 74 | 4.95 | F 59% | 1.50 | 1.28 | 1.08 | 1.29 |
| 75 | 4.98 | F 72% | 1.97 | 0.93 | 1.09 | 1.33 |
| 76 | 5.06 | F 52% | 1.52 | 1.00 | 1.52 | 1.35 |
| 77 | 5.10 | F 59% | 1.56 | 0.76 | 1.06 | 1.13 |
| 78 | 5.15 | F 54% | 1.34 | 0.65 | 0.87 | 0.95 |
| 79 | 5.19 | F 54% | 1.34 | 1.62 | 1.30 | 1.42 |
| 80 | 5.24 | F 58% | 1.51 | 1.54 | 1.04 | 1.37 |
| 81 | 5.29 | F 60% | 1.36 | 1.01 | 1.03 | 1.13 |
| 82 | 5.35 | F 68% | 1.58 | 0.96 | 0.72 | 1.09 |
| 83 | 5.39 | F 55% | 1.30 | 0.88 | 0.73 | 0.97 |
| 84 | 5.43 | F 58% | 0.92 | 1.04 | 1.00 | 0.98 |
| 85 | 5.47 | F 74% | 1.21 | 1.67 | 0.59 | 1.15 |
| 86 | 5.50 | F 57% | 1.49 | 0.82 | 1.05 | 1.12 |
| 87 | 5.56 | F 59% | 1.84 | 0.84 | 0.96 | 1.22 |
| 88 | 5.61 | F 67% | 1.30 | 0.61 | 1.20 | 1.04 |
| 89 | 5.63 | F 76% | 1.32 | 0.62 | 1.11 | 1.01 |
| 90 | 5.66 | F 84% | 1.37 | 0.86 | 1.06 | 1.10 |
| 91 | 5.71 | F 72% | 1.16 | 1.05 | 0.80 | 1.01 |
| 92 | 5.78 | F 81% | 1.07 | 1.35 | 0.88 | 1.10 |
| 93 | 5.81 | F 72% | 1.56 | 0.66 | 0.92 | 1.05 |
| 94 | 5.89 | F 83% | 1.31 | 0.94 | 0.91 | 1.05 |
| 95 | 5.95 | F 75% | 0.89 | 1.56 | 0.92 | 1.12 |
| 96 | 5.98 | F 85% | 0.53 | 1.36 | 0.96 | 0.95 |
| 97 | 6.06 | F 79% | 1.17 | 1.10 | 1.09 | 1.12 |
| 98 | 6.08 | F 76% | 0.89 | 0.82 | 0.79 | 0.83 |
| 99 | 6.14 | F 66% | 1.21 | 1.52 | 0.79 | 1.17 |
| 100 | 6.23 | F 74% | 1.60 | 1.53 | 0.49 | 1.21 |
| 101 | 6.25 | F 72% | 0.71 | 1.31 | 0.66 | 0.89 |
| 102 | 6.31 | F 71% | 1.77 | 1.00 | 0.66 | 1.14 |
| 103 | 6.36 | F 91% | 1.06 | 0.78 | 0.73 | 0.86 |
| 104 | 6.39 | F 87% | 1.11 | 0.91 | 1.07 | 1.03 |
| 105 | 6.45 | F 75% | 1.09 | 0.08 | 0.93 | 0.70 |
| 106 | 6.51 | F 94% | 0.50 | 0.46 | 0.59 | 0.52 |
| 107 | 6.62 | F 80% | 1.79 | 0.97 | 0.47 | 1.08 |
| 108 | 6.64 | F 88% | 1.53 | 0.62 | 0.64 | 0.93 |
| 109 | 6.72 | F 84% | 1.12 | 1.52 | 0.57 | 1.07 |
| 110 | 6.77 | F 85% | 1.06 | 1.15 | 0.95 | 1.05 |
| 111 | 6.81 | F 72% | 0.85 | 1.03 | 0.87 | 0.91 |
| 112 | 6.86 | F 81% | 0.83 | 1.03 | 1.13 | 1.00 |
| 113 | 6.89 | F 80% | 1.24 | 0.50 | 0.62 | 0.79 |
| 114 | 7.02 | F 80% | 0.50 | 0.05 | 0.58 | 0.38 |
| 115 | 7.21 | F 74% | 0.62 | 0.58 | 1.12 | 0.78 |
| 116 | 7.37 | F 89% | 1.15 | 0.91 | 1.79 | 1.28 |
| 117 | 7.40 | F 83% | 0.91 | 0.95 | 1.34 | 1.06 |
| 118 | 7.52 | F 75% | 0.85 | 0.71 | 0.85 | 0.80 |
| 119 | 7.63 | F 78% | 1.02 | 0.48 | 0.79 | 0.76 |
| 120 | 7.70 | F 79% | 0.51 | 1.36 | 0.66 | 0.84 |
| 121 | 7.86 | F 78% | 1.03 | 1.00 | 1.01 | 1.01 |
| 122 | 7.97 | F 68% | 1.44 | 0.71 | 0.38 | 0.84 |
| 123 | 8.05 | F 50% | 0.40 | 1.46 | 0.16 | 0.67 |
| 124 | 8.06 | F 80% | 1.18 | 0.92 | 0.40 | 0.83 |
| 125 | 8.12 | F 68% | 1.16 | 0.68 | 0.28 | 0.71 |
| 126 | 8.27 | F 98% | 0.86 | 0.80 | 0.37 | 0.68 |
| 127 | 8.39 | F 80% | 0.48 | 0.36 | 0.41 | 0.42 |
| 128 | 8.47 | F 68% | 0.14 | 1.88 | 0.29 | 0.77 |
| 129 | 8.55 | F 88% | 1.33 | 0.20 | 0.38 | 0.64 |
| 130 | 8.59 | F 99% | 0.75 | 0.63 | 0.37 | 0.58 |
| 131 | 8.71 | F 92% | 0.68 | 0.53 | 1.56 | 0.92 |
| 132 | 8.86 | F 86% | 1.04 | 0.56 | 0.24 | 0.61 |
| 133 | 8.90 | F 85% | 0.96 | 0.72 | 0.52 | 0.73 |
| 134 | 9.02 | F 94% | 0.54 | 0.65 | 0.58 | 0.59 |
| 135 | 9.14 | F 93% | 1.29 | 2.29 | 0.77 | 1.45 |
| 136 | 9.22 | F 89% | 0.69 | 1.02 | 0.81 | 0.84 |
| 137 | 9.27 | F 88% | 1.96 | 1.29 | 0.82 | 1.36 |
| 138 | 9.38 | F 92% | 0.93 | 0.77 | 0.96 | 0.88 |
| 139 | 9.46 | F 86% | 0.79 | 0.63 | 1.10 | 0.84 |
| 140 | 9.61 | F 90% | 0.65 | 0.92 | 0.88 | 0.82 |
| 141 | 9.76 | F 94% | 0.03 | −0.08 | −0.14 | −0.06 |
| 142 | 10.08 | F 91% | −0.34 | −0.72 | −0.08 | −0.38 |
| 143 | 10.15 | F 89% | 0.05 | 2.21 | 0.58 | 0.95 |
| 144 | 10.46 | F 88% | 0.14 | 0.31 | 0.22 | 0.22 |
| 145 | 10.59 | F 88% | 1.91 | 1.25 | 0.21 | 1.12 |
| 146 | 10.72 | F 60% | 0.17 | 0.66 | 0.20 | 0.34 |
| 147 | 10.79 | F 50% | 0.18 | 2.30 | 0.27 | 0.91 |
| 148 | 10.83 | F 57% | 0.14 | 2.41 | 0.06 | 0.87 |
| 149 | 10.97 | F 59% | 2.12 | 0.59 | −0.01 | 0.90 |
| 150 | 11.02 | Mg 43% | 2.87 | 0.04 | 0.01 | 0.97 |
| 151 | 11.26 | F 84% | −0.37 | −0.63 | 0.06 | −0.31 |
| 152 | 11.54 | F 84% | 0.30 | 0.07 | −0.03 | 0.11 |
| 153 | 12.07 | F 77% | 0.56 | 1.19 | 0.20 | 0.65 |
| 154 | 12.17 | F 77% | 0.49 | 0.41 | 0.08 | 0.33 |
| 155 | 12.28 | Mg 54% | 1.80 | 1.92 | 0.16 | 1.29 |
| 156 | 12.33 | F 72% | 0.23 | 0.78 | 0.29 | 0.43 |
| 157 | 12.44 | F 53% | 0.75 | 3.05 | 0.01 | 1.27 |
| 158 | 12.58 | F 66% | 0.01 | 2.86 | 0.12 | 1.00 |
| 159 | 12.83 | F 84% | −0.21 | 0.86 | 0.03 | 0.22 |
| 160 | 12.88 | F 84% | 0.09 | 3.82 | −0.11 | 1.26 |
| 161 | 12.99 | F 82% | −0.40 | 0.00 | 0.58 | 0.06 |
| 162 | 13.12 | F 65% | 3.96 | 0.17 | 0.01 | 1.38 |
| 163 | 13.22 | F 67% | 0.14 | 4.30 | −0.04 | 1.46 |
| 164 | 13.26 | F 79% | 1.15 | 1.45 | −0.24 | 0.79 |
| 165 | 13.33 | F 83% | 3.92 | 0.75 | −0.19 | 1.49 |
| 166 | 13.50 | F 69% | 4.25 | 0.34 | 0.20 | 1.60 |
| 167 | 13.57 | F 76% | 1.98 | 0.52 | 0.19 | 0.90 |
| 168 | 13.65 | F 77% | 1.48 | 0.13 | 0.04 | 0.55 |
| 169 | 13.88 | F 86% | −0.21 | −0.28 | −0.70 | −0.40 |
| 170 | 14.09 | F 86% | −0.43 | −0.60 | −0.67 | −0.57 |
| 171 | 14.46 | F 71% | 2.19 | 0.74 | 0.17 | 1.03 |
| 172 | 14.53 | F 85% | 0.43 | −0.17 | −0.01 | 0.08 |
| 173 | 14.59 | F 77% | 0.74 | −0.01 | −0.17 | 0.18 |
| 174 | 14.72 | F 70% | 2.11 | 1.12 | 0.12 | 1.12 |
| 175 | 15.06 | F 59% | −0.17 | −0.06 | 0.59 | 0.12 |
| 176 | 15.32 | Mg 55% | −0.22 | 5.04 | −0.29 | 1.51 |
| 177 | 15.35 | F 87% | 0.76 | 1.09 | 0.45 | 0.77 |
| 178 | 15.63 | F 89% | 0.46 | 1.69 | 0.19 | 0.78 |
| 179 | 15.97 | F 87% | 0.74 | 0.81 | 0.47 | 0.67 |
| 180 | 16.17 | F 60% | −0.54 | −0.21 | 0.93 | 0.06 |

Over the whole mesh, with the branches numbered by frequency at each wave vector:

| Branch | Range (THz) | Mean γ | Its standard deviation | Heat capacity at 300 K (k) | Mostly |
| --- | --- | --- | --- | --- | --- |
| 1 | 0.23 to 1.04 | 1.45 | 0.54 | 0.999 | Sn 51% |
| 2 | 0.29 to 1.17 | 1.58 | 0.32 | 0.998 | Sn 54% |
| 3 | 0.49 to 1.22 | 1.51 | 0.36 | 0.997 | Sn 56% |
| 4 | 0.92 to 1.26 | 1.39 | 0.34 | 0.997 | Sn 59% |
| 5 | 1.01 to 1.38 | 1.36 | 0.42 | 0.997 | Sn 55% |
| 6 | 1.24 to 1.50 | 1.30 | 0.39 | 0.996 | Sn 53% |
| 7 | 1.36 to 1.63 | 0.91 | 0.37 | 0.995 | Sn 49% |
| 8 | 1.49 to 1.72 | 1.12 | 0.38 | 0.995 | Sn 45% |
| 9 | 1.59 to 1.82 | 1.17 | 0.33 | 0.994 | Sn 40% |
| 10 | 1.67 to 1.95 | 1.04 | 0.34 | 0.993 | F 40% |
| 11 | 1.75 to 1.99 | 1.12 | 0.47 | 0.992 | F 43% |
| 12 | 1.81 to 2.08 | 1.13 | 0.45 | 0.992 | F 45% |
| 13 | 1.91 to 2.19 | 1.36 | 0.37 | 0.991 | F 43% |
| 14 | 2.01 to 2.26 | 1.65 | 0.47 | 0.990 | F 38% |
| 15 | 2.05 to 2.35 | 1.75 | 0.52 | 0.990 | K 39% |
| 16 | 2.14 to 2.40 | 1.64 | 0.41 | 0.989 | K 36% |
| 17 | 2.20 to 2.47 | 1.41 | 0.31 | 0.988 | F 40% |
| 18 | 2.24 to 2.54 | 1.18 | 0.23 | 0.988 | F 42% |
| 19 | 2.34 to 2.59 | 1.17 | 0.25 | 0.987 | F 42% |
| 20 | 2.43 to 2.64 | 1.23 | 0.17 | 0.986 | F 41% |
| 21 | 2.51 to 2.70 | 1.26 | 0.20 | 0.985 | F 41% |
| 22 | 2.58 to 2.77 | 1.25 | 0.20 | 0.985 | F 43% |
| 23 | 2.67 to 2.82 | 1.34 | 0.17 | 0.984 | F 40% |
| 24 | 2.74 to 2.89 | 1.25 | 0.18 | 0.983 | F 40% |
| 25 | 2.79 to 2.92 | 1.24 | 0.22 | 0.983 | F 41% |
| 26 | 2.84 to 2.96 | 1.32 | 0.21 | 0.982 | F 42% |
| 27 | 2.92 to 3.02 | 1.36 | 0.23 | 0.981 | F 43% |
| 28 | 2.97 to 3.06 | 1.34 | 0.22 | 0.981 | F 43% |
| 29 | 2.99 to 3.13 | 1.41 | 0.23 | 0.980 | F 42% |
| 30 | 3.05 to 3.18 | 1.39 | 0.22 | 0.979 | F 43% |
| 31 | 3.10 to 3.23 | 1.39 | 0.19 | 0.979 | F 43% |
| 32 | 3.13 to 3.27 | 1.48 | 0.18 | 0.978 | F 43% |
| 33 | 3.20 to 3.31 | 1.48 | 0.18 | 0.978 | F 41% |
| 34 | 3.23 to 3.36 | 1.53 | 0.21 | 0.977 | K 42% |
| 35 | 3.29 to 3.42 | 1.51 | 0.17 | 0.976 | F 41% |
| 36 | 3.32 to 3.47 | 1.54 | 0.17 | 0.976 | K 42% |
| 37 | 3.39 to 3.54 | 1.60 | 0.16 | 0.975 | K 45% |
| 38 | 3.42 to 3.57 | 1.55 | 0.18 | 0.974 | K 48% |
| 39 | 3.46 to 3.62 | 1.55 | 0.17 | 0.974 | K 47% |
| 40 | 3.49 to 3.64 | 1.52 | 0.16 | 0.973 | K 47% |
| 41 | 3.52 to 3.69 | 1.49 | 0.15 | 0.973 | K 49% |
| 42 | 3.59 to 3.72 | 1.47 | 0.12 | 0.972 | K 52% |
| 43 | 3.63 to 3.77 | 1.47 | 0.14 | 0.972 | K 51% |
| 44 | 3.67 to 3.80 | 1.47 | 0.13 | 0.971 | K 52% |
| 45 | 3.70 to 3.83 | 1.49 | 0.14 | 0.970 | K 53% |
| 46 | 3.73 to 3.87 | 1.52 | 0.12 | 0.970 | K 54% |
| 47 | 3.80 to 3.89 | 1.49 | 0.15 | 0.969 | K 54% |
| 48 | 3.84 to 3.92 | 1.53 | 0.14 | 0.968 | K 54% |
| 49 | 3.87 to 3.97 | 1.49 | 0.13 | 0.968 | K 57% |
| 50 | 3.91 to 4.00 | 1.51 | 0.11 | 0.967 | K 58% |
| 51 | 3.94 to 4.04 | 1.48 | 0.11 | 0.967 | K 56% |
| 52 | 3.98 to 4.07 | 1.47 | 0.12 | 0.966 | K 56% |
| 53 | 4.03 to 4.11 | 1.43 | 0.12 | 0.966 | K 55% |
| 54 | 4.06 to 4.13 | 1.41 | 0.12 | 0.965 | K 51% |
| 55 | 4.08 to 4.17 | 1.42 | 0.09 | 0.964 | K 53% |
| 56 | 4.12 to 4.21 | 1.45 | 0.11 | 0.964 | K 51% |
| 57 | 4.16 to 4.25 | 1.42 | 0.12 | 0.963 | K 50% |
| 58 | 4.18 to 4.28 | 1.40 | 0.11 | 0.963 | K 53% |
| 59 | 4.22 to 4.31 | 1.36 | 0.11 | 0.962 | K 50% |
| 60 | 4.25 to 4.35 | 1.38 | 0.11 | 0.961 | K 50% |
| 61 | 4.30 to 4.39 | 1.37 | 0.10 | 0.961 | K 51% |
| 62 | 4.33 to 4.42 | 1.39 | 0.10 | 0.960 | K 51% |
| 63 | 4.36 to 4.45 | 1.38 | 0.12 | 0.960 | K 48% |
| 64 | 4.40 to 4.48 | 1.38 | 0.10 | 0.959 | K 45% |
| 65 | 4.45 to 4.54 | 1.41 | 0.13 | 0.958 | F 45% |
| 66 | 4.49 to 4.59 | 1.38 | 0.10 | 0.957 | K 44% |
| 67 | 4.53 to 4.64 | 1.40 | 0.12 | 0.957 | F 45% |
| 68 | 4.56 to 4.69 | 1.37 | 0.10 | 0.956 | K 44% |
| 69 | 4.60 to 4.73 | 1.38 | 0.10 | 0.955 | F 47% |
| 70 | 4.63 to 4.78 | 1.37 | 0.11 | 0.954 | F 47% |
| 71 | 4.67 to 4.82 | 1.33 | 0.12 | 0.953 | F 48% |
| 72 | 4.70 to 4.87 | 1.36 | 0.12 | 0.953 | F 50% |
| 73 | 4.75 to 4.93 | 1.33 | 0.10 | 0.952 | F 51% |
| 74 | 4.79 to 4.98 | 1.33 | 0.09 | 0.951 | F 51% |
| 75 | 4.84 to 5.01 | 1.32 | 0.09 | 0.950 | F 52% |
| 76 | 4.86 to 5.07 | 1.26 | 0.10 | 0.949 | F 54% |
| 77 | 4.91 to 5.12 | 1.25 | 0.11 | 0.948 | F 56% |
| 78 | 4.94 to 5.16 | 1.22 | 0.10 | 0.947 | F 56% |
| 79 | 4.96 to 5.21 | 1.20 | 0.09 | 0.946 | F 57% |
| 80 | 5.00 to 5.27 | 1.23 | 0.09 | 0.946 | F 58% |
| 81 | 5.05 to 5.31 | 1.21 | 0.11 | 0.945 | F 59% |
| 82 | 5.09 to 5.35 | 1.21 | 0.10 | 0.944 | F 58% |
| 83 | 5.15 to 5.41 | 1.21 | 0.12 | 0.943 | F 59% |
| 84 | 5.20 to 5.44 | 1.21 | 0.13 | 0.942 | F 59% |
| 85 | 5.32 to 5.47 | 1.23 | 0.13 | 0.940 | F 62% |
| 86 | 5.35 to 5.52 | 1.17 | 0.10 | 0.939 | F 63% |
| 87 | 5.39 to 5.57 | 1.17 | 0.12 | 0.938 | F 63% |
| 88 | 5.44 to 5.61 | 1.17 | 0.11 | 0.937 | F 62% |
| 89 | 5.52 to 5.69 | 1.16 | 0.13 | 0.936 | F 66% |
| 90 | 5.55 to 5.75 | 1.15 | 0.12 | 0.935 | F 67% |
| 91 | 5.64 to 5.79 | 1.10 | 0.10 | 0.933 | F 68% |
| 92 | 5.69 to 5.82 | 1.11 | 0.11 | 0.932 | F 70% |
| 93 | 5.77 to 5.87 | 1.10 | 0.08 | 0.931 | F 73% |
| 94 | 5.82 to 5.95 | 1.10 | 0.11 | 0.929 | F 74% |
| 95 | 5.90 to 6.07 | 1.10 | 0.11 | 0.928 | F 73% |
| 96 | 5.95 to 6.10 | 1.09 | 0.09 | 0.927 | F 75% |
| 97 | 6.00 to 6.16 | 1.08 | 0.08 | 0.925 | F 74% |
| 98 | 6.06 to 6.21 | 1.04 | 0.08 | 0.924 | F 74% |
| 99 | 6.11 to 6.29 | 1.03 | 0.09 | 0.922 | F 72% |
| 100 | 6.17 to 6.34 | 1.01 | 0.09 | 0.921 | F 70% |
| 101 | 6.22 to 6.38 | 0.98 | 0.09 | 0.919 | F 71% |
| 102 | 6.28 to 6.44 | 1.03 | 0.11 | 0.918 | F 73% |
| 103 | 6.34 to 6.51 | 0.94 | 0.09 | 0.916 | F 77% |
| 104 | 6.42 to 6.61 | 0.93 | 0.10 | 0.914 | F 78% |
| 105 | 6.49 to 6.69 | 0.93 | 0.07 | 0.912 | F 81% |
| 106 | 6.55 to 6.74 | 0.90 | 0.10 | 0.910 | F 83% |
| 107 | 6.61 to 6.83 | 0.89 | 0.12 | 0.908 | F 81% |
| 108 | 6.66 to 6.93 | 0.85 | 0.11 | 0.906 | F 82% |
| 109 | 6.74 to 6.99 | 0.76 | 0.17 | 0.905 | F 83% |
| 110 | 6.79 to 7.07 | 0.82 | 0.13 | 0.903 | F 81% |
| 111 | 6.83 to 7.14 | 0.84 | 0.12 | 0.901 | F 80% |
| 112 | 6.87 to 7.18 | 0.83 | 0.15 | 0.899 | F 79% |
| 113 | 6.98 to 7.24 | 0.86 | 0.10 | 0.897 | F 79% |
| 114 | 7.03 to 7.35 | 0.81 | 0.08 | 0.895 | F 81% |
| 115 | 7.20 to 7.44 | 0.83 | 0.09 | 0.893 | F 82% |
| 116 | 7.31 to 7.51 | 0.86 | 0.09 | 0.891 | F 81% |
| 117 | 7.41 to 7.57 | 0.99 | 0.16 | 0.888 | F 82% |
| 118 | 7.50 to 7.67 | 0.85 | 0.11 | 0.886 | F 81% |
| 119 | 7.56 to 7.76 | 0.89 | 0.10 | 0.884 | F 82% |
| 120 | 7.67 to 7.82 | 0.85 | 0.09 | 0.881 | F 81% |
| 121 | 7.75 to 7.89 | 0.84 | 0.11 | 0.879 | F 81% |
| 122 | 7.80 to 8.00 | 0.77 | 0.08 | 0.877 | F 81% |
| 123 | 7.88 to 8.10 | 0.74 | 0.06 | 0.874 | F 83% |
| 124 | 7.96 to 8.17 | 0.71 | 0.09 | 0.872 | F 80% |
| 125 | 8.06 to 8.25 | 0.70 | 0.06 | 0.869 | F 79% |
| 126 | 8.16 to 8.33 | 0.66 | 0.08 | 0.867 | F 79% |
| 127 | 8.24 to 8.41 | 0.61 | 0.07 | 0.864 | F 80% |
| 128 | 8.38 to 8.57 | 0.67 | 0.07 | 0.860 | F 80% |
| 129 | 8.52 to 8.69 | 0.75 | 0.09 | 0.856 | F 84% |
| 130 | 8.58 to 8.83 | 0.77 | 0.09 | 0.853 | F 83% |
| 131 | 8.71 to 8.95 | 0.66 | 0.09 | 0.849 | F 82% |
| 132 | 8.83 to 9.05 | 0.57 | 0.05 | 0.846 | F 85% |
| 133 | 8.91 to 9.17 | 0.55 | 0.06 | 0.843 | F 87% |
| 134 | 9.01 to 9.23 | 0.56 | 0.10 | 0.840 | F 86% |
| 135 | 9.12 to 9.35 | 0.75 | 0.21 | 0.837 | F 87% |
| 136 | 9.20 to 9.45 | 0.64 | 0.17 | 0.833 | F 86% |
| 137 | 9.29 to 9.55 | 0.86 | 0.31 | 0.829 | F 89% |
| 138 | 9.38 to 9.64 | 0.93 | 0.32 | 0.827 | F 89% |
| 139 | 9.47 to 9.85 | 0.73 | 0.41 | 0.821 | F 84% |
| 140 | 9.58 to 9.98 | 0.94 | 0.60 | 0.818 | F 86% |
| 141 | 9.77 to 10.07 | 0.48 | 0.50 | 0.813 | F 88% |
| 142 | 9.98 to 10.25 | 0.58 | 0.39 | 0.809 | F 87% |
| 143 | 10.07 to 10.34 | 0.43 | 0.47 | 0.806 | F 89% |
| 144 | 10.24 to 10.48 | 0.25 | 0.40 | 0.800 | F 86% |
| 145 | 10.36 to 10.60 | 0.94 | 0.31 | 0.795 | F 83% |
| 146 | 10.55 to 10.78 | 1.04 | 0.38 | 0.789 | F 70% |
| 147 | 10.68 to 10.82 | 0.74 | 0.19 | 0.786 | F 61% |
| 148 | 10.77 to 10.97 | 0.84 | 0.18 | 0.782 | F 65% |
| 149 | 10.89 to 11.03 | 0.79 | 0.28 | 0.778 | F 62% |
| 150 | 10.99 to 11.20 | 0.56 | 0.34 | 0.775 | F 69% |
| 151 | 11.14 to 11.36 | 0.23 | 0.45 | 0.769 | F 78% |
| 152 | 11.21 to 11.69 | 0.46 | 0.33 | 0.763 | F 78% |
| 153 | 11.30 to 12.09 | 0.88 | 0.19 | 0.755 | F 67% |
| 154 | 11.37 to 12.20 | 0.72 | 0.36 | 0.751 | F 74% |
| 155 | 11.48 to 12.28 | 0.88 | 0.27 | 0.746 | F 64% |
| 156 | 11.57 to 12.44 | 0.91 | 0.34 | 0.742 | F 62% |
| 157 | 11.77 to 12.51 | 0.97 | 0.40 | 0.736 | F 69% |
| 158 | 11.99 to 12.62 | 1.04 | 0.41 | 0.729 | F 72% |
| 159 | 12.20 to 12.81 | 1.05 | 0.62 | 0.723 | F 76% |
| 160 | 12.36 to 12.90 | 0.75 | 0.60 | 0.717 | F 73% |
| 161 | 12.46 to 13.00 | 0.63 | 0.67 | 0.714 | F 75% |
| 162 | 12.56 to 13.16 | 0.94 | 0.65 | 0.710 | F 74% |
| 163 | 12.73 to 13.25 | 0.49 | 0.62 | 0.707 | F 76% |
| 164 | 12.88 to 13.29 | 1.05 | 0.87 | 0.702 | F 74% |
| 165 | 13.16 to 13.43 | 0.40 | 0.64 | 0.696 | F 78% |
| 166 | 13.48 to 13.62 | 0.26 | 0.41 | 0.686 | F 70% |
| 167 | 13.59 to 13.73 | 0.39 | 0.31 | 0.681 | F 69% |
| 168 | 13.67 to 13.97 | 0.48 | 0.28 | 0.676 | F 76% |
| 169 | 13.87 to 14.06 | 0.05 | 0.34 | 0.670 | F 80% |
| 170 | 14.00 to 14.71 | −0.30 | 0.14 | 0.660 | F 83% |
| 171 | 14.45 to 15.16 | 0.93 | 0.41 | 0.640 | F 70% |
| 172 | 14.57 to 15.27 | 0.64 | 0.29 | 0.635 | F 81% |
| 173 | 14.62 to 15.33 | 0.72 | 0.26 | 0.630 | F 81% |
| 174 | 14.82 to 15.44 | 0.44 | 0.34 | 0.625 | F 73% |
| 175 | 15.05 to 15.57 | 0.87 | 0.33 | 0.619 | F 65% |
| 176 | 15.34 to 15.75 | 1.03 | 0.16 | 0.611 | F 76% |
| 177 | 15.38 to 16.07 | 0.94 | 0.13 | 0.604 | F 82% |
| 178 | 15.73 to 16.17 | 0.58 | 0.27 | 0.594 | F 76% |
| 179 | 15.99 to 16.37 | 0.43 | 0.29 | 0.588 | F 68% |
| 180 | 16.19 to 17.41 | 0.99 | 0.38 | 0.562 | F 58% |

#### Expansion to first order

Warming at a fixed cell builds up a thermal pressure, positive in compression, whose slope with temperature is Σ c·γᵢ/V over the modes, where c is a mode's heat capacity. Letting the cell yield turns that into α = S·Σ c·γ/V. At 300 K, Cv = 2.6657 k per atom and V = 15.405 Å³ per atom, so Cv/V = 2.3891 MPa/K.

| Direction | γ, weighted by heat capacity | Thermal pressure's slope (MPa/K) | α (10⁻⁶/K) |
| --- | --- | --- | --- |
| xx | 1.248 | 2.983 | 24.40 |
| yy | 1.006 | 2.403 | 10.81 |
| zz | 1.042 | 2.490 | 47.28 |
| yz | 0.007 | 0.017 | −3.82 |
| xz | −0.076 | −0.180 | −1.58 |
| xy | −0.048 | −0.115 | −5.40 |

The first three add up to a volume coefficient of 82.5×10⁻⁶/K, and the shears are engineering strains. The tensor's principal values are 10.2, 24.9, 47.4×10⁻⁶/K. Zero-point motion alone swells the static cell by 1.11% in volume. The heat capacity at constant pressure adds T·V·α·C·α, which is 0.0727 k per atom at 300 K.

| T (K) | γ = αBV/Cv | α along a (10⁻⁶/K) | along b | along c | α volume | Volume over the static one (%) | Cp (J/(K mol of atoms)) |
| --- | --- | --- | --- | --- | --- | --- | --- |
| 30 | 1.572 | 2.39 | −0.70 | 9.49 | 12.53 | 1.118 | 2.299 |
| 40 | 1.507 | 4.47 | −0.40 | 14.62 | 20.62 | 1.135 | 3.951 |
| 50 | 1.454 | 6.69 | 0.15 | 19.30 | 28.64 | 1.159 | 5.693 |
| 75 | 1.349 | 11.49 | 1.89 | 28.23 | 45.13 | 1.253 | 9.692 |
| 100 | 1.272 | 14.99 | 3.63 | 33.76 | 56.44 | 1.381 | 12.886 |
| 125 | 1.216 | 17.53 | 5.21 | 37.07 | 64.15 | 1.532 | 15.368 |
| 150 | 1.174 | 19.42 | 6.57 | 39.06 | 69.55 | 1.700 | 17.293 |
| 200 | 1.121 | 21.94 | 8.60 | 41.08 | 76.32 | 2.066 | 19.967 |
| 250 | 1.091 | 23.45 | 9.93 | 41.97 | 80.15 | 2.458 | 21.651 |
| 300 | 1.073 | 24.40 | 10.81 | 42.41 | 82.49 | 2.865 | 22.768 |
| 350 | 1.061 | 25.03 | 11.41 | 42.65 | 84.01 | 3.282 | 23.553 |
| 400 | 1.053 | 25.47 | 11.83 | 42.80 | 85.04 | 3.704 | 24.133 |
| 450 | 1.048 | 25.78 | 12.13 | 42.90 | 85.78 | 4.131 | 24.584 |
| 500 | 1.044 | 26.01 | 12.35 | 42.96 | 86.32 | 4.562 | 24.947 |
| 600 | 1.038 | 26.32 | 12.66 | 43.04 | 87.03 | 5.429 | 25.514 |

Under 30 K the mesh is too coarse for the few modes that count. By 700 K the strain from warming has passed 1.7% in the mean or 3% in one direction, and a theory of first order gives no value.

#### The quasi-harmonic approximation over volume

At each of these volumes the cell's shape and the atoms were relaxed in the static potential, and the phonons were calculated again. Energies are in meV per atom, the static one being measured from the static minimum.

| Change (%) | Volume (Å³/atom) | Static energy | Static pressure (GPa) | Lowest mode (THz) | Mean (THz) | Phonons' free energy at 0 K | 300 K | 600 K | 900 K | In the fit |
| --- | --- | --- | --- | --- | --- | --- | --- | --- | --- | --- |
| −3.5 | 14.865 | 1.98 | 1.227 | 0.25 | 6.951 | 43.12 | −0.46 | −116.11 | −270.68 | no |
| −2.0 | 15.097 | 0.63 | 0.663 | 0.23 | 6.864 | 42.58 | −1.79 | −118.60 | −274.38 | yes |
| −1.0 | 15.251 | 0.15 | 0.322 | 0.23 | 6.810 | 42.25 | −2.59 | −120.12 | −276.63 | yes |
| 0.0 | 15.405 | 0.00 | 0.000 | 0.23 | 6.757 | 41.92 | −3.44 | −121.71 | −278.99 | yes |
| 1.0 | 15.559 | 0.14 | −0.297 | 0.22 | 6.704 | 41.59 | −4.29 | −123.34 | −281.40 | yes |
| 2.0 | 15.713 | 0.56 | −0.569 | 0.20 | 6.654 | 41.28 | −5.16 | −124.98 | −283.85 | yes |
| 3.5 | 15.944 | 1.65 | −0.929 | 0.19 | 6.586 | 40.85 | −6.34 | −127.23 | −287.19 | yes |
| 5.0 | 16.175 | 3.23 | −1.246 | 0.18 | 6.522 | 40.46 | −7.45 | −129.36 | −290.36 | yes |
| 7.0 | 16.483 | 5.92 | −1.519 | 0.17 | 6.464 | 40.10 | −8.56 | −131.49 | −293.53 | yes |
| 9.5 | 16.868 | 9.86 | −1.719 | 0.10 | 6.410 | 39.77 | −9.74 | −133.79 | −296.95 | yes |

Modes that are imaginary or under 0.1 THz are left out of the sums, and take their entropy with them. So the fit uses the longest run of volumes round the static one in which a real lowest mode keeps a third of its frequency, the share that is left out changes by under 0.05%, the cell relaxed, and the results lie on smooth curves.

The static energy is fitted by a third-order Birch–Murnaghan curve, which gives the calculated pressures within 0.06 GPa, and the phonons' free energy by a parabola, which misses it at 300 K by at most 0.118 meV per atom. Their sum F is least at the equilibrium volume. There B = V·∂²F/∂V², α = (∂s/∂V)/B with s the entropy, and Cp = Cv + T·V·B·α².

| T (K) | Volume (Å³/atom) | B (GPa) | α volume (10⁻⁶/K) | The same to first order | Cp (J/(K mol of atoms)) |
| --- | --- | --- | --- | --- | --- |
| 0 | 15.5660 | 31.5 | 0.0 | 0.0 | 0.000 |
| 50 | 15.5744 | 31.3 | 28.7 | 28.6 | 5.826 |
| 75 | 15.5890 | 31.1 | 44.7 | 45.1 | 9.840 |
| 100 | 15.6085 | 30.8 | 55.6 | 56.4 | 13.027 |
| 125 | 15.6320 | 30.6 | 63.1 | 64.2 | 15.497 |
| 150 | 15.6577 | 30.3 | 68.2 | 69.6 | 17.407 |
| 200 | 15.7139 | 29.7 | 74.5 | 76.3 | 20.046 |
| 250 | 15.7737 | 29.2 | 77.7 | 80.1 | 21.690 |
| 300 | 15.8357 | 28.7 | 79.4 | 82.5 | 22.764 |
| 350 | 15.8990 | 28.3 | 80.1 | 84.0 | 23.501 |
| 400 | 15.9632 | 27.8 | 80.2 | 85.0 | 24.027 |
| 450 | 16.0270 | 27.5 | 79.8 | 85.8 | 24.418 |
| 500 | 16.0908 | 27.2 | 79.1 | 86.3 | 24.716 |
| 600 | 16.2170 | 26.7 | 77.0 | 87.0 | 25.130 |
| 700 | 16.3401 | 26.3 | 74.0 | none | 25.392 |
| 800 | 16.4588 | 26.2 | 70.5 | none | 25.557 |
| 900 | 16.5718 | 26.2 | 66.6 | none | 25.657 |
| 1000 | 16.6794 | 26.4 | 62.4 | none | 25.711 |

#### Error bars

The first-order calculation was repeated with a supercell of 1140 atoms, a mesh of 6×6×4 and strains of ±1.0%. Its lowest mode is 0.20 THz. At 300 K the two runs give the following.

| Run | α along a (10⁻⁶/K) | along b | along c | α volume | γ = αBV/Cv | Static B (GPa) | Cp (J/(K mol of atoms)) | Entropy (J/(K mol of atoms)) |
| --- | --- | --- | --- | --- | --- | --- | --- | --- |
| Main | 24.40 | 10.81 | 42.41 | 82.49 | 1.07 | 31.08 | 22.77 | 29.13 |
| Repeated | 24.48 | 10.51 | 44.05 | 83.09 | 1.08 | 30.97 | 22.78 | 29.14 |

The fit over volume was repeated without an outer volume.

| Fit | B (GPa) | α volume (10⁻⁶/K) |
| --- | --- | --- |
| All volumes | 28.72 | 79.37 |
| Without the smallest | 29.69 | 78.28 |
| Without the largest | 28.14 | 81.70 |

| Value | Source | Arithmetic | Change |
| --- | --- | --- | --- |
| Volume expansion, first order (10⁻⁶/K) | supercell, mesh and strain | 83.09 − 82.49 | 0.60 |
| Volume expansion, first order (10⁻⁶/K) | the two theories | 79.37 − 82.49 | −3.12 |
| Volume expansion, quasi-harmonic over volume (10⁻⁶/K) | the two theories | 82.49 − 79.37 | 3.12 |
| Volume expansion, quasi-harmonic over volume (10⁻⁶/K) | the fit's range | 81.70 − 79.37 | 2.33 |
| Grüneisen parameter, αBV/Cv | supercell, mesh and strain | 1.08 − 1.07 | 0.01 |
| Grüneisen parameter, αBV/Cv | the two theories | −3.12 × 0.0130, which is BV/Cv in 10⁶ K | −0.04 |
| Cp (J/(K mol of atoms)) | supercell, mesh and strain | 22.78 − 22.77 | 0.01 |
| Cp (J/(K mol of atoms)) | the expansion's bar | 2 × 3.18/82.49 × 0.60, which is Cp − Cv | 0.05 |
| Vibrational entropy (J/(K mol of atoms)) | supercell, mesh and strain | 29.14 − 29.13 | 0.01 |
| Static bulk modulus (GPa) | supercell, mesh and strain | 30.97 − 31.08 | −0.11 |
| Bulk modulus, quasi-harmonic over volume (GPa) | the fit's range | 29.69 − 28.72 | 0.97 |

A value's bar is the root of the sum of the squares of its changes, and at least one in the last place that is printed.

### Ordering S149

The ordering (P1, 60 atoms) was taken from DFT and relaxed again in the learned potential, since phonons need a structure at rest in the forces that are used. Its volume went from 15.187 to 15.403 Å³ per atom, a change of 1.4%, and the furthest that an atom moved within the cell was 0.153 Å. The conventional cell is then a = 8.046, b = 8.099 and c = 15.021 Å, with α = 75.8°, β = 77.3° and γ = 90.0°.

The force constants come from moving each of the 60 atoms of the primitive cell by ±0.02 Å along three axes, in a supercell of 2760 atoms whose shortest repeat is 37.6 Å. On a mesh of 8×8×4 wave vectors, which avoids Γ, the frequencies reach 16.76 THz and average 6.73 THz. The lowest is 0.25 THz, so none is imaginary.

The mesh's modes are spread as follows, per atom of the crystal. Each mode is divided among the elements by their shares of its kinetic energy.

| Frequency (THz) | All | F | Mg | K | Zn | Sn |
| --- | --- | --- | --- | --- | --- | --- |
| 0.00 to 0.56 | 0.0027 | 0.0009 | 0.0001 | 0.0006 | 0.0002 | 0.0008 |
| 0.56 to 1.12 | 0.0400 | 0.0128 | 0.0006 | 0.0046 | 0.0012 | 0.0207 |
| 1.12 to 1.68 | 0.0923 | 0.0309 | 0.0010 | 0.0110 | 0.0021 | 0.0473 |
| 1.68 to 2.23 | 0.1121 | 0.0461 | 0.0017 | 0.0235 | 0.0042 | 0.0367 |
| 2.23 to 2.79 | 0.1454 | 0.0576 | 0.0024 | 0.0510 | 0.0069 | 0.0276 |
| 2.79 to 3.35 | 0.1784 | 0.0727 | 0.0034 | 0.0705 | 0.0091 | 0.0227 |
| 3.35 to 3.91 | 0.2344 | 0.0880 | 0.0042 | 0.1167 | 0.0120 | 0.0135 |
| 3.91 to 4.47 | 0.2559 | 0.0945 | 0.0045 | 0.1321 | 0.0134 | 0.0113 |
| 4.47 to 5.03 | 0.2216 | 0.1111 | 0.0040 | 0.0840 | 0.0115 | 0.0110 |
| 5.03 to 5.59 | 0.1914 | 0.1129 | 0.0037 | 0.0512 | 0.0120 | 0.0115 |
| 5.59 to 6.15 | 0.1544 | 0.1084 | 0.0038 | 0.0220 | 0.0145 | 0.0057 |
| 6.15 to 6.70 | 0.1473 | 0.1114 | 0.0050 | 0.0114 | 0.0154 | 0.0040 |
| 6.70 to 7.26 | 0.1146 | 0.0916 | 0.0054 | 0.0055 | 0.0077 | 0.0044 |
| 7.26 to 7.82 | 0.1367 | 0.1085 | 0.0079 | 0.0048 | 0.0100 | 0.0055 |
| 7.82 to 8.38 | 0.0918 | 0.0714 | 0.0113 | 0.0022 | 0.0045 | 0.0024 |
| 8.38 to 8.94 | 0.0764 | 0.0633 | 0.0068 | 0.0014 | 0.0031 | 0.0018 |
| 8.94 to 9.50 | 0.0995 | 0.0846 | 0.0074 | 0.0018 | 0.0030 | 0.0027 |
| 9.50 to 10.06 | 0.0779 | 0.0673 | 0.0066 | 0.0011 | 0.0015 | 0.0014 |
| 10.06 to 10.62 | 0.0777 | 0.0615 | 0.0122 | 0.0010 | 0.0019 | 0.0012 |
| 10.62 to 11.17 | 0.0639 | 0.0445 | 0.0148 | 0.0008 | 0.0022 | 0.0016 |
| 11.17 to 11.73 | 0.0589 | 0.0436 | 0.0108 | 0.0005 | 0.0017 | 0.0023 |
| 11.73 to 12.29 | 0.0501 | 0.0345 | 0.0118 | 0.0003 | 0.0024 | 0.0011 |
| 12.29 to 12.85 | 0.0665 | 0.0513 | 0.0098 | 0.0002 | 0.0024 | 0.0028 |
| 12.85 to 13.41 | 0.0533 | 0.0412 | 0.0076 | 0.0002 | 0.0019 | 0.0023 |
| 13.41 to 13.97 | 0.0488 | 0.0376 | 0.0075 | 0.0002 | 0.0010 | 0.0026 |
| 13.97 to 14.53 | 0.0660 | 0.0481 | 0.0142 | 0.0003 | 0.0014 | 0.0020 |
| 14.53 to 15.09 | 0.0495 | 0.0347 | 0.0123 | 0.0003 | 0.0011 | 0.0011 |
| 15.09 to 15.64 | 0.0277 | 0.0219 | 0.0035 | 0.0002 | 0.0007 | 0.0014 |
| 15.64 to 16.20 | 0.0150 | 0.0113 | 0.0030 | 0.0001 | 0.0004 | 0.0002 |
| 16.20 to 16.76 | 0.0497 | 0.0359 | 0.0125 | 0.0003 | 0.0005 | 0.0005 |

#### Heat capacity and entropy

With x = hν/kT, a mode adds k·x²eˣ/(eˣ − 1)² to the heat capacity, k[x/(eˣ − 1) − ln(1 − e⁻ˣ)] to the entropy, and hν/2 + kT ln(1 − e⁻ˣ) to the free energy. These are averaged over the mesh, and given per atom. The mean square frequency is 60.50 THz², which corresponds to a Debye temperature of (h/k)·√(5⟨ν²⟩/3) = 482 K.

| T (K) | Free energy (meV) | Energy (meV) | Entropy (k) | Cv (k) | Cv (J/(g K)) |
| --- | --- | --- | --- | --- | --- |
| 0 | 41.77 | 41.77 | 0.0000 | 0.0000 | 0.0000 |
| 30 | 41.68 | 41.99 | 0.1203 | 0.2762 | 0.0675 |
| 40 | 41.53 | 42.31 | 0.2263 | 0.4742 | 0.1160 |
| 50 | 41.28 | 42.81 | 0.3545 | 0.6830 | 0.1670 |
| 75 | 40.13 | 44.81 | 0.7250 | 1.1615 | 0.2840 |
| 100 | 38.14 | 47.74 | 1.1135 | 1.5415 | 0.3770 |
| 125 | 35.34 | 51.39 | 1.4903 | 1.8340 | 0.4485 |
| 150 | 31.74 | 55.59 | 1.8454 | 2.0583 | 0.5033 |
| 200 | 22.38 | 65.18 | 2.4832 | 2.3639 | 0.5781 |
| 250 | 10.47 | 75.79 | 3.0323 | 2.5500 | 0.6236 |
| 300 | −3.65 | 87.05 | 3.5084 | 2.6682 | 0.6525 |
| 350 | −19.68 | 98.73 | 3.9260 | 2.7467 | 0.6717 |
| 400 | −37.41 | 110.69 | 4.2966 | 2.8010 | 0.6850 |
| 450 | −56.65 | 122.85 | 4.6288 | 2.8399 | 0.6945 |
| 500 | −77.25 | 135.15 | 4.9296 | 2.8686 | 0.7015 |
| 600 | −122.07 | 160.05 | 5.4563 | 2.9071 | 0.7109 |
| 700 | −171.07 | 185.21 | 5.9064 | 2.9310 | 0.7168 |
| 800 | −223.70 | 210.54 | 6.2989 | 2.9468 | 0.7206 |
| 900 | −279.50 | 235.98 | 6.6466 | 2.9578 | 0.7233 |
| 1000 | −338.15 | 261.51 | 6.9587 | 2.9657 | 0.7252 |

#### Stiffness

The cell was strained by ±0.6% in each of the six Voigt directions, with shears as engineering strains, and its atoms were relaxed each time. x, y and z are the Cartesian axes in which the conventional cell's unit vectors are a = (1.000, 0.000, 0.000), b = (0.001, 1.000, 0.000), c = (0.220, 0.245, 0.944). Stresses are in GPa, and positive in tension.

| Strain | xx | yy | zz | yz | xz | xy | Energy (meV/atom) | Largest shift (Å) |
| --- | --- | --- | --- | --- | --- | --- | --- | --- |
| +xx | 0.456 | 0.144 | 0.101 | 0.012 | −0.026 | −0.003 | 0.135 | 0.019 |
| −xx | −0.481 | −0.150 | −0.104 | −0.011 | 0.026 | 0.003 | 0.138 | 0.019 |
| +yy | 0.144 | 0.467 | 0.118 | 0.005 | −0.006 | −0.001 | 0.138 | 0.027 |
| −yy | −0.150 | −0.487 | −0.120 | −0.001 | 0.006 | 0.002 | 0.140 | 0.036 |
| +zz | 0.099 | 0.115 | 0.237 | 0.000 | −0.004 | 0.004 | 0.072 | 0.030 |
| −zz | −0.104 | −0.123 | −0.248 | 0.000 | 0.002 | −0.004 | 0.073 | 0.030 |
| +yz | 0.011 | 0.005 | 0.001 | 0.072 | −0.023 | 0.000 | 0.023 | 0.024 |
| −yz | −0.012 | −0.003 | 0.001 | −0.072 | 0.022 | 0.001 | 0.023 | 0.025 |
| +xz | −0.027 | −0.007 | −0.003 | −0.023 | 0.095 | 0.007 | 0.029 | 0.022 |
| −xz | 0.026 | 0.006 | 0.003 | 0.023 | −0.096 | −0.006 | 0.030 | 0.022 |
| +xy | −0.004 | −0.003 | 0.004 | −0.001 | 0.006 | 0.149 | 0.045 | 0.014 |
| −xy | 0.002 | 0.000 | −0.004 | 0.001 | −0.007 | −0.149 | 0.045 | 0.013 |

Each column of the stiffness is the difference between two such stresses over 0.012. So C₁₁ = (0.456 − (−0.481))/0.012 = 78.1 GPa. Making the matrix symmetric and giving it the relaxed structure's symmetry changes no entry by more than 0.1 GPa.

| C (GPa) | xx | yy | zz | yz | xz | xy |
| --- | --- | --- | --- | --- | --- | --- |
| xx | 78.1 | 24.5 | 17.0 | 1.9 | −4.4 | −0.5 |
| yy | 24.5 | 79.5 | 19.8 | 0.5 | −1.0 | −0.3 |
| zz | 17.0 | 19.8 | 40.5 | 0.0 | −0.5 | 0.6 |
| yz | 1.9 | 0.5 | 0.0 | 12.0 | −3.8 | −0.1 |
| xz | −4.4 | −1.0 | −0.5 | −3.8 | 15.9 | 1.1 |
| xy | −0.5 | −0.3 | 0.6 | −0.1 | 1.1 | 24.9 |

Its least eigenvalue is 9.7 GPa, so it resists every strain. Its inverse is the compliance S, and one over the sum of S's upper left nine entries is the static bulk modulus under even pressure, 31.5 GPa.

#### Grüneisen parameters

The force constants were calculated again in each of the twelve strained cells. A mode with eigenvector e and angular frequency ω then has γᵢ = −⟨e|∂D/∂εᵢ|e⟩/(2ω²) = −∂ln ω/∂εᵢ, where D is the dynamical matrix, and its volume parameter is the mean of γ along x, y and z. The optical modes at Γ are these. Modes within 0.005 THz share their mean. No separate long-range electric term is added to the phonons, so the splitting of longitudinal from transverse optical modes is missing at Γ and rough near it.

| Mode | THz | Mostly | γ xx | γ yy | γ zz | γ volume |
| --- | --- | --- | --- | --- | --- | --- |
| 4 | 0.94 | F 53% | 6.60 | −11.26 | 2.77 | −0.63 |
| 5 | 1.12 | Sn 56% | 1.17 | 1.55 | 3.80 | 2.17 |
| 6 | 1.24 | F 72% | −2.28 | −13.56 | 7.04 | −2.93 |
| 7 | 1.31 | Sn 53% | 1.72 | −1.61 | 3.79 | 1.30 |
| 8 | 1.41 | Sn 63% | −0.23 | −2.90 | 1.76 | −0.46 |
| 9 | 1.59 | F 42% | 1.45 | 0.03 | 2.59 | 1.36 |
| 10 | 1.70 | Sn 53% | 0.82 | 0.89 | 2.58 | 1.43 |
| 11 | 1.73 | Sn 57% | −0.24 | −0.56 | 2.07 | 0.42 |
| 12 | 1.80 | F 40% | 1.81 | 0.15 | 2.67 | 1.54 |
| 13 | 1.93 | F 50% | 1.63 | 0.12 | 1.72 | 1.15 |
| 14 | 2.00 | Sn 48% | 1.46 | −0.05 | 1.78 | 1.06 |
| 15 | 2.07 | K 44% | 2.30 | 2.87 | 2.38 | 2.52 |
| 16 | 2.14 | F 36% | 1.73 | 1.08 | 1.11 | 1.31 |
| 17 | 2.27 | F 40% | 2.23 | 0.60 | 1.85 | 1.56 |
| 18 | 2.28 | F 46% | 1.38 | 0.49 | 1.49 | 1.12 |
| 19 | 2.38 | Sn 43% | 0.58 | 0.27 | 1.90 | 0.91 |
| 20 | 2.47 | K 43% | 0.60 | 1.28 | 1.51 | 1.13 |
| 21 | 2.56 | F 49% | 1.58 | 1.76 | 2.15 | 1.83 |
| 22 | 2.62 | F 39% | 1.92 | 1.96 | 1.79 | 1.89 |
| 23 | 2.68 | K 48% | 2.13 | 1.27 | 0.55 | 1.32 |
| 24 | 2.76 | F 37% | 0.55 | 1.14 | 1.50 | 1.06 |
| 25 | 2.88 | F 55% | 1.36 | 0.76 | 1.81 | 1.31 |
| 26 | 2.95 | F 46% | 1.86 | 0.73 | 1.65 | 1.41 |
| 27 | 2.97 | F 43% | 0.88 | 1.06 | 1.11 | 1.02 |
| 28 | 2.99 | F 43% | 1.40 | 0.85 | 0.90 | 1.05 |
| 29 | 3.04 | F 49% | 0.75 | 1.62 | 1.33 | 1.24 |
| 30 | 3.10 | F 51% | 1.16 | 0.85 | 1.87 | 1.29 |
| 31 | 3.14 | F 42% | 1.67 | 0.55 | 1.40 | 1.21 |
| 32 | 3.15 | F 40% | 1.61 | 1.29 | 1.38 | 1.43 |
| 33 | 3.21 | F 45% | 1.57 | 1.37 | 1.30 | 1.41 |
| 34 | 3.26 | K 71% | 1.72 | 1.98 | 1.43 | 1.71 |
| 35 | 3.31 | K 52% | 1.75 | 1.14 | 1.14 | 1.34 |
| 36 | 3.39 | K 44% | 2.15 | 1.66 | 2.10 | 1.97 |
| 37 | 3.41 | K 45% | 1.98 | 1.40 | 1.75 | 1.71 |
| 38 | 3.47 | K 57% | 1.36 | 1.43 | 1.42 | 1.40 |
| 39 | 3.50 | K 59% | 2.05 | 1.46 | 1.74 | 1.75 |
| 40 | 3.53 | K 43% | 1.83 | 1.19 | 1.38 | 1.47 |
| 41 | 3.55 | F 43% | 1.58 | 1.27 | 1.43 | 1.43 |
| 42 | 3.59 | K 47% | 1.89 | 2.02 | 2.35 | 2.09 |
| 43 | 3.63 | K 69% | 1.65 | 1.79 | 1.18 | 1.54 |
| 44 | 3.68 | K 52% | 1.62 | 0.45 | 0.69 | 0.92 |
| 45 | 3.71 | K 67% | 1.96 | 1.05 | 1.06 | 1.36 |
| 46 | 3.76 | K 67% | 1.55 | 1.21 | 1.71 | 1.49 |
| 47 | 3.79 | K 62% | 1.63 | 1.10 | 1.61 | 1.45 |
| 48 | 3.82 | K 43% | 1.58 | 1.59 | 1.42 | 1.53 |
| 49 | 3.86 | K 63% | 1.10 | 1.74 | 1.95 | 1.59 |
| 50 | 3.88 | K 49% | 2.10 | 0.97 | 1.14 | 1.41 |
| 51 | 3.98 | K 56% | 1.41 | 1.29 | 1.42 | 1.37 |
| 52 | 4.01 | K 63% | 1.83 | 1.60 | 1.22 | 1.55 |
| 53 | 4.02 | K 56% | 2.10 | 1.24 | 1.60 | 1.65 |
| 54 | 4.03 | K 64% | 1.67 | 1.29 | 1.30 | 1.42 |
| 55 | 4.10 | K 54% | 2.02 | 1.13 | 1.09 | 1.41 |
| 56 | 4.15 | K 46% | 2.11 | 1.02 | 1.23 | 1.45 |
| 57 | 4.17 | K 60% | 1.87 | 1.82 | 1.52 | 1.74 |
| 58 | 4.23 | K 57% | 1.89 | 1.26 | 1.06 | 1.40 |
| 59 | 4.27 | K 55% | 1.76 | 0.94 | 1.31 | 1.33 |
| 60 | 4.29 | K 48% | 1.72 | 1.52 | 1.76 | 1.66 |
| 61 | 4.34 | K 62% | 2.00 | 1.37 | 1.82 | 1.73 |
| 62 | 4.37 | K 46% | 1.49 | 1.35 | 1.29 | 1.37 |
| 63 | 4.38 | K 54% | 1.53 | 1.30 | 1.20 | 1.34 |
| 64 | 4.42 | K 63% | 1.41 | 1.54 | 1.44 | 1.46 |
| 65 | 4.45 | K 47% | 1.87 | 1.33 | 1.24 | 1.48 |
| 66 | 4.55 | F 51% | 1.85 | 1.29 | 2.51 | 1.88 |
| 67 | 4.59 | K 56% | 1.58 | 1.37 | 1.39 | 1.45 |
| 68 | 4.68 | K 47% | 1.60 | 1.06 | 1.38 | 1.34 |
| 69 | 4.73 | F 55% | 1.16 | 1.14 | 1.25 | 1.18 |
| 70 | 4.80 | F 55% | 1.72 | 0.97 | 1.44 | 1.37 |
| 71 | 4.82 | F 46% | 1.31 | 1.19 | 0.90 | 1.13 |
| 72 | 4.87 | K 49% | 1.17 | 1.51 | 1.21 | 1.30 |
| 73 | 4.90 | F 50% | 1.29 | 1.15 | 1.08 | 1.17 |
| 74 | 4.95 | F 53% | 1.33 | 1.11 | 1.29 | 1.24 |
| 75 | 5.03 | F 68% | 1.15 | 1.64 | 0.75 | 1.18 |
| 76 | 5.06 | F 59% | 1.61 | 1.04 | 0.92 | 1.19 |
| 77 | 5.09 | F 48% | 1.53 | 1.23 | 0.99 | 1.25 |
| 78 | 5.20 | F 60% | 1.41 | 1.39 | 1.00 | 1.27 |
| 79 | 5.24 | K 45% | 1.41 | 1.46 | 1.16 | 1.34 |
| 80 | 5.28 | F 63% | 1.63 | 0.82 | 0.79 | 1.08 |
| 81 | 5.32 | F 62% | 1.47 | 0.89 | 0.72 | 1.03 |
| 82 | 5.35 | F 66% | 1.37 | 0.72 | 1.18 | 1.09 |
| 83 | 5.40 | F 64% | 1.57 | 1.15 | 1.24 | 1.32 |
| 84 | 5.44 | F 56% | 0.99 | 0.83 | 1.29 | 1.04 |
| 85 | 5.50 | F 58% | 1.24 | 1.33 | 1.13 | 1.23 |
| 86 | 5.55 | F 73% | 1.05 | 0.98 | 1.03 | 1.02 |
| 87 | 5.59 | F 72% | 1.32 | 0.62 | 1.37 | 1.10 |
| 88 | 5.61 | F 69% | 0.85 | 1.20 | 0.96 | 1.00 |
| 89 | 5.65 | F 54% | 1.22 | 0.83 | 1.57 | 1.21 |
| 90 | 5.70 | F 61% | 1.44 | 0.95 | 0.66 | 1.02 |
| 91 | 5.74 | F 75% | 0.97 | 1.43 | 0.62 | 1.01 |
| 92 | 5.82 | F 72% | 1.61 | 0.56 | 1.16 | 1.11 |
| 93 | 5.84 | F 78% | 1.83 | 0.79 | 1.06 | 1.23 |
| 94 | 5.94 | F 81% | 0.41 | 1.14 | 0.90 | 0.82 |
| 95 | 5.96 | F 80% | 1.46 | 0.98 | 0.74 | 1.06 |
| 96 | 5.97 | F 82% | 1.07 | 0.74 | 0.98 | 0.93 |
| 97 | 5.98 | F 76% | 0.62 | 0.86 | 1.37 | 0.95 |
| 98 | 6.02 | F 86% | 1.24 | 0.79 | 0.67 | 0.90 |
| 99 | 6.05 | F 87% | 1.09 | 1.17 | 1.01 | 1.09 |
| 100 | 6.09 | F 81% | 1.22 | 0.71 | 0.90 | 0.94 |
| 101 | 6.15 | F 64% | 1.15 | 1.92 | 0.75 | 1.27 |
| 102 | 6.16 | F 74% | 1.21 | 0.58 | 1.00 | 0.93 |
| 103 | 6.25 | F 70% | 1.78 | 0.76 | 0.55 | 1.03 |
| 104 | 6.32 | F 80% | 1.41 | 1.27 | 0.73 | 1.14 |
| 105 | 6.37 | F 81% | 0.84 | 0.26 | 0.81 | 0.64 |
| 106 | 6.44 | F 77% | 0.80 | 0.68 | 1.04 | 0.84 |
| 107 | 6.48 | F 85% | 0.67 | 0.69 | 0.74 | 0.70 |
| 108 | 6.56 | F 83% | 1.36 | 1.29 | 0.69 | 1.11 |
| 109 | 6.67 | F 83% | 1.40 | 1.04 | 0.88 | 1.11 |
| 110 | 6.71 | F 82% | 1.15 | 1.06 | 0.65 | 0.96 |
| 111 | 6.83 | F 78% | 1.79 | 0.21 | 0.48 | 0.83 |
| 112 | 6.95 | F 81% | 0.82 | 1.36 | 1.03 | 1.07 |
| 113 | 7.13 | F 89% | 1.01 | 0.63 | 0.78 | 0.81 |
| 114 | 7.27 | F 76% | 0.75 | 0.50 | 1.22 | 0.82 |
| 115 | 7.30 | F 80% | 0.56 | 0.17 | 0.89 | 0.54 |
| 116 | 7.40 | F 81% | 0.77 | 0.58 | 1.56 | 0.97 |
| 117 | 7.41 | F 88% | 0.80 | 0.91 | 0.91 | 0.87 |
| 118 | 7.57 | F 72% | 0.12 | 0.38 | 1.27 | 0.59 |
| 119 | 7.64 | F 83% | 0.61 | 0.98 | 0.89 | 0.83 |
| 120 | 7.74 | F 86% | 0.87 | 0.95 | 0.64 | 0.82 |
| 121 | 7.75 | F 82% | 0.63 | 1.24 | 0.52 | 0.80 |
| 122 | 7.90 | F 88% | 0.72 | 0.90 | 1.12 | 0.92 |
| 123 | 7.97 | Mg 46% | −0.14 | 2.00 | 0.20 | 0.69 |
| 124 | 8.02 | F 58% | 0.05 | 1.34 | 0.39 | 0.59 |
| 125 | 8.07 | F 65% | −0.05 | 0.62 | 0.66 | 0.41 |
| 126 | 8.18 | F 97% | 0.77 | 0.74 | 0.40 | 0.64 |
| 127 | 8.27 | F 86% | 0.88 | 0.54 | 0.38 | 0.60 |
| 128 | 8.29 | F 56% | 0.19 | 1.74 | 0.18 | 0.70 |
| 129 | 8.49 | F 85% | 0.41 | 0.18 | 0.68 | 0.42 |
| 130 | 8.66 | F 87% | 0.81 | 0.25 | 1.00 | 0.69 |
| 131 | 8.71 | F 96% | 0.81 | 0.74 | 0.33 | 0.63 |
| 132 | 8.77 | F 94% | 0.94 | 0.51 | 1.12 | 0.86 |
| 133 | 8.87 | F 78% | 0.20 | 1.33 | 0.41 | 0.65 |
| 134 | 8.98 | F 91% | 0.44 | 0.81 | 0.53 | 0.59 |
| 135 | 9.10 | F 91% | 0.48 | 0.63 | 0.81 | 0.64 |
| 136 | 9.12 | F 67% | 0.29 | 2.10 | 0.31 | 0.90 |
| 137 | 9.25 | F 87% | 0.20 | −0.06 | 0.46 | 0.20 |
| 138 | 9.38 | F 92% | 0.94 | 1.93 | 1.37 | 1.41 |
| 139 | 9.49 | F 95% | 1.04 | 0.94 | 1.22 | 1.07 |
| 140 | 9.53 | F 97% | 1.79 | 2.55 | 0.77 | 1.71 |
| 141 | 9.63 | F 94% | 0.48 | 0.12 | 0.20 | 0.27 |
| 142 | 9.88 | F 90% | 0.42 | 1.77 | 0.35 | 0.85 |
| 143 | 9.98 | F 61% | 2.49 | 0.18 | 0.23 | 0.97 |
| 144 | 10.07 | F 75% | 0.91 | 0.31 | 0.27 | 0.50 |
| 145 | 10.41 | F 90% | 0.48 | 0.50 | 0.39 | 0.46 |
| 146 | 10.45 | F 72% | 1.20 | 0.79 | 0.26 | 0.75 |
| 147 | 10.68 | F 58% | 2.08 | 0.35 | 0.03 | 0.82 |
| 148 | 10.76 | F 84% | 1.10 | 0.93 | 0.44 | 0.82 |
| 149 | 11.07 | F 67% | 0.66 | 0.81 | −0.13 | 0.44 |
| 150 | 11.16 | F 55% | 1.14 | 2.53 | 0.12 | 1.26 |
| 151 | 11.21 | F 69% | 0.28 | 1.60 | 0.11 | 0.66 |
| 152 | 11.26 | F 83% | 0.33 | 0.14 | −0.02 | 0.15 |
| 153 | 11.79 | F 63% | 2.03 | 0.44 | 0.13 | 0.87 |
| 154 | 11.89 | F 81% | 0.03 | 0.23 | 0.30 | 0.19 |
| 155 | 12.02 | Mg 67% | −0.05 | 3.65 | 0.11 | 1.23 |
| 156 | 12.31 | F 85% | −0.13 | 0.50 | −0.01 | 0.12 |
| 157 | 12.37 | F 71% | 0.03 | 5.04 | 0.02 | 1.69 |
| 158 | 12.58 | F 78% | −0.22 | 0.77 | 0.37 | 0.31 |
| 159 | 12.76 | F 90% | 0.23 | 5.36 | 0.07 | 1.88 |
| 160 | 12.77 | F 87% | −0.39 | 0.52 | −0.29 | −0.06 |
| 161 | 13.04 | F 77% | 4.26 | 0.21 | 0.42 | 1.63 |
| 162 | 13.15 | F 81% | 0.13 | 0.90 | −0.09 | 0.31 |
| 163 | 13.20 | F 57% | 0.07 | 3.29 | −0.23 | 1.05 |
| 164 | 13.26 | F 79% | 1.20 | −0.09 | 0.19 | 0.43 |
| 165 | 13.42 | F 86% | 0.26 | 4.64 | −0.10 | 1.60 |
| 166 | 13.51 | F 78% | 1.67 | 1.85 | 0.04 | 1.19 |
| 167 | 13.64 | F 68% | 4.14 | 0.48 | 0.18 | 1.60 |
| 168 | 13.69 | F 80% | 0.18 | −0.27 | −0.63 | −0.24 |
| 169 | 13.93 | F 80% | −0.05 | −0.07 | 0.03 | −0.03 |
| 170 | 14.11 | F 84% | −0.03 | −0.11 | −0.57 | −0.24 |
| 171 | 14.17 | F 81% | 1.71 | 0.26 | 0.34 | 0.77 |
| 172 | 14.21 | F 87% | 0.58 | 0.14 | −0.16 | 0.19 |
| 173 | 14.33 | F 54% | 3.83 | 0.40 | 0.27 | 1.50 |
| 174 | 14.54 | F 81% | −0.16 | −0.25 | −0.30 | −0.24 |
| 175 | 14.79 | Mg 53% | 4.15 | 0.15 | −0.30 | 1.34 |
| 176 | 14.92 | F 56% | −0.10 | −0.26 | 0.33 | −0.01 |
| 177 | 15.17 | F 88% | 1.69 | 0.60 | 0.20 | 0.83 |
| 178 | 15.77 | F 74% | 0.07 | 0.21 | 0.62 | 0.30 |
| 179 | 16.14 | F 71% | −0.14 | 0.36 | 0.81 | 0.34 |
| 180 | 16.54 | F 87% | 0.32 | 1.23 | 0.40 | 0.65 |

Over the whole mesh, with the branches numbered by frequency at each wave vector:

| Branch | Range (THz) | Mean γ | Its standard deviation | Heat capacity at 300 K (k) | Mostly |
| --- | --- | --- | --- | --- | --- |
| 1 | 0.25 to 1.05 | 1.35 | 0.56 | 0.998 | Sn 51% |
| 2 | 0.29 to 1.16 | 1.44 | 0.36 | 0.998 | Sn 53% |
| 3 | 0.50 to 1.22 | 1.51 | 0.43 | 0.997 | Sn 54% |
| 4 | 0.91 to 1.27 | 1.29 | 0.47 | 0.997 | Sn 57% |
| 5 | 0.96 to 1.40 | 1.43 | 0.39 | 0.997 | Sn 55% |
| 6 | 1.25 to 1.51 | 1.19 | 0.52 | 0.996 | Sn 52% |
| 7 | 1.31 to 1.67 | 0.96 | 0.68 | 0.995 | Sn 46% |
| 8 | 1.38 to 1.75 | 0.63 | 0.71 | 0.994 | Sn 43% |
| 9 | 1.49 to 1.83 | 0.87 | 0.41 | 0.994 | Sn 43% |
| 10 | 1.58 to 1.95 | 0.87 | 0.41 | 0.993 | F 39% |
| 11 | 1.72 to 2.03 | 0.86 | 0.39 | 0.993 | F 42% |
| 12 | 1.80 to 2.13 | 1.06 | 0.32 | 0.992 | F 44% |
| 13 | 1.88 to 2.19 | 1.17 | 0.33 | 0.991 | F 46% |
| 14 | 1.98 to 2.27 | 1.33 | 0.32 | 0.990 | F 42% |
| 15 | 2.08 to 2.33 | 1.44 | 0.36 | 0.990 | F 38% |
| 16 | 2.14 to 2.40 | 1.52 | 0.34 | 0.989 | F 36% |
| 17 | 2.23 to 2.45 | 1.45 | 0.36 | 0.988 | F 40% |
| 18 | 2.28 to 2.52 | 1.21 | 0.26 | 0.988 | F 41% |
| 19 | 2.36 to 2.56 | 1.19 | 0.21 | 0.987 | F 40% |
| 20 | 2.44 to 2.63 | 1.30 | 0.20 | 0.986 | F 39% |
| 21 | 2.53 to 2.70 | 1.33 | 0.20 | 0.986 | F 39% |
| 22 | 2.61 to 2.74 | 1.33 | 0.20 | 0.985 | F 41% |
| 23 | 2.68 to 2.79 | 1.29 | 0.20 | 0.984 | F 40% |
| 24 | 2.74 to 2.87 | 1.30 | 0.17 | 0.984 | F 38% |
| 25 | 2.81 to 2.91 | 1.32 | 0.18 | 0.983 | F 39% |
| 26 | 2.87 to 2.96 | 1.29 | 0.17 | 0.982 | F 41% |
| 27 | 2.91 to 3.03 | 1.36 | 0.20 | 0.981 | F 42% |
| 28 | 2.97 to 3.08 | 1.35 | 0.20 | 0.981 | F 42% |
| 29 | 3.02 to 3.14 | 1.35 | 0.19 | 0.980 | F 44% |
| 30 | 3.07 to 3.19 | 1.43 | 0.18 | 0.979 | F 42% |
| 31 | 3.10 to 3.24 | 1.51 | 0.19 | 0.979 | F 43% |
| 32 | 3.14 to 3.28 | 1.54 | 0.18 | 0.978 | K 42% |
| 33 | 3.21 to 3.32 | 1.52 | 0.21 | 0.977 | K 44% |
| 34 | 3.25 to 3.37 | 1.50 | 0.18 | 0.977 | K 46% |
| 35 | 3.29 to 3.44 | 1.55 | 0.17 | 0.976 | K 44% |
| 36 | 3.35 to 3.49 | 1.60 | 0.20 | 0.975 | K 45% |
| 37 | 3.41 to 3.54 | 1.58 | 0.19 | 0.975 | K 47% |
| 38 | 3.44 to 3.59 | 1.62 | 0.21 | 0.974 | K 46% |
| 39 | 3.49 to 3.63 | 1.57 | 0.19 | 0.974 | K 47% |
| 40 | 3.53 to 3.67 | 1.51 | 0.18 | 0.973 | K 48% |
| 41 | 3.56 to 3.70 | 1.47 | 0.16 | 0.972 | K 49% |
| 42 | 3.61 to 3.74 | 1.49 | 0.15 | 0.972 | K 50% |
| 43 | 3.64 to 3.76 | 1.52 | 0.13 | 0.971 | K 53% |
| 44 | 3.68 to 3.78 | 1.50 | 0.15 | 0.971 | K 52% |
| 45 | 3.71 to 3.81 | 1.49 | 0.16 | 0.970 | K 54% |
| 46 | 3.75 to 3.85 | 1.53 | 0.13 | 0.970 | K 54% |
| 47 | 3.78 to 3.89 | 1.54 | 0.14 | 0.969 | K 53% |
| 48 | 3.81 to 3.92 | 1.50 | 0.12 | 0.968 | K 54% |
| 49 | 3.85 to 3.95 | 1.52 | 0.11 | 0.968 | K 55% |
| 50 | 3.88 to 3.99 | 1.53 | 0.13 | 0.967 | K 55% |
| 51 | 3.96 to 4.02 | 1.47 | 0.12 | 0.967 | K 55% |
| 52 | 3.99 to 4.06 | 1.50 | 0.12 | 0.966 | K 55% |
| 53 | 4.01 to 4.10 | 1.46 | 0.11 | 0.966 | K 55% |
| 54 | 4.05 to 4.13 | 1.44 | 0.11 | 0.965 | K 54% |
| 55 | 4.08 to 4.17 | 1.49 | 0.13 | 0.965 | K 51% |
| 56 | 4.11 to 4.20 | 1.45 | 0.11 | 0.964 | K 52% |
| 57 | 4.15 to 4.24 | 1.45 | 0.11 | 0.963 | K 52% |
| 58 | 4.18 to 4.29 | 1.43 | 0.11 | 0.963 | K 51% |
| 59 | 4.20 to 4.34 | 1.41 | 0.12 | 0.962 | K 51% |
| 60 | 4.25 to 4.37 | 1.43 | 0.12 | 0.962 | K 51% |
| 61 | 4.28 to 4.40 | 1.43 | 0.12 | 0.961 | K 48% |
| 62 | 4.33 to 4.44 | 1.43 | 0.13 | 0.960 | K 47% |
| 63 | 4.38 to 4.46 | 1.41 | 0.11 | 0.959 | K 45% |
| 64 | 4.42 to 4.50 | 1.40 | 0.10 | 0.959 | K 45% |
| 65 | 4.46 to 4.54 | 1.45 | 0.11 | 0.958 | F 45% |
| 66 | 4.51 to 4.59 | 1.45 | 0.11 | 0.957 | F 46% |
| 67 | 4.53 to 4.65 | 1.42 | 0.11 | 0.956 | F 47% |
| 68 | 4.58 to 4.69 | 1.40 | 0.13 | 0.955 | F 49% |
| 69 | 4.62 to 4.76 | 1.36 | 0.12 | 0.955 | F 48% |
| 70 | 4.66 to 4.81 | 1.38 | 0.08 | 0.954 | F 49% |
| 71 | 4.68 to 4.85 | 1.37 | 0.11 | 0.953 | F 50% |
| 72 | 4.72 to 4.89 | 1.33 | 0.10 | 0.952 | F 50% |
| 73 | 4.75 to 4.94 | 1.32 | 0.11 | 0.952 | F 52% |
| 74 | 4.78 to 4.99 | 1.31 | 0.09 | 0.951 | F 52% |
| 75 | 4.81 to 5.04 | 1.26 | 0.08 | 0.950 | F 53% |
| 76 | 4.85 to 5.09 | 1.22 | 0.09 | 0.949 | F 55% |
| 77 | 4.88 to 5.13 | 1.23 | 0.10 | 0.948 | F 56% |
| 78 | 4.92 to 5.19 | 1.20 | 0.10 | 0.947 | F 56% |
| 79 | 4.95 to 5.25 | 1.20 | 0.08 | 0.946 | F 56% |
| 80 | 4.98 to 5.28 | 1.18 | 0.08 | 0.945 | F 60% |
| 81 | 5.02 to 5.33 | 1.17 | 0.09 | 0.944 | F 58% |
| 82 | 5.05 to 5.37 | 1.18 | 0.10 | 0.943 | F 58% |
| 83 | 5.16 to 5.41 | 1.21 | 0.12 | 0.943 | F 59% |
| 84 | 5.20 to 5.46 | 1.20 | 0.12 | 0.942 | F 59% |
| 85 | 5.26 to 5.52 | 1.19 | 0.11 | 0.941 | F 60% |
| 86 | 5.30 to 5.57 | 1.18 | 0.16 | 0.940 | F 63% |
| 87 | 5.36 to 5.60 | 1.21 | 0.13 | 0.939 | F 61% |
| 88 | 5.42 to 5.66 | 1.20 | 0.12 | 0.937 | F 61% |
| 89 | 5.49 to 5.70 | 1.21 | 0.10 | 0.936 | F 64% |
| 90 | 5.57 to 5.74 | 1.19 | 0.12 | 0.935 | F 66% |
| 91 | 5.64 to 5.79 | 1.17 | 0.11 | 0.933 | F 66% |
| 92 | 5.70 to 5.83 | 1.16 | 0.09 | 0.932 | F 69% |
| 93 | 5.75 to 5.87 | 1.15 | 0.10 | 0.931 | F 71% |
| 94 | 5.80 to 5.93 | 1.13 | 0.08 | 0.930 | F 71% |
| 95 | 5.88 to 6.04 | 1.10 | 0.10 | 0.928 | F 70% |
| 96 | 5.95 to 6.13 | 1.08 | 0.09 | 0.926 | F 73% |
| 97 | 6.01 to 6.19 | 1.08 | 0.09 | 0.925 | F 73% |
| 98 | 6.05 to 6.30 | 1.00 | 0.09 | 0.923 | F 74% |
| 99 | 6.07 to 6.35 | 0.96 | 0.09 | 0.922 | F 74% |
| 100 | 6.11 to 6.46 | 0.89 | 0.08 | 0.920 | F 75% |
| 101 | 6.15 to 6.51 | 0.88 | 0.11 | 0.919 | F 74% |
| 102 | 6.21 to 6.55 | 0.87 | 0.10 | 0.917 | F 76% |
| 103 | 6.26 to 6.59 | 0.88 | 0.08 | 0.916 | F 76% |
| 104 | 6.32 to 6.62 | 0.86 | 0.08 | 0.914 | F 75% |
| 105 | 6.38 to 6.68 | 0.89 | 0.08 | 0.913 | F 75% |
| 106 | 6.46 to 6.76 | 0.87 | 0.08 | 0.911 | F 78% |
| 107 | 6.54 to 6.86 | 0.90 | 0.09 | 0.909 | F 80% |
| 108 | 6.58 to 6.92 | 0.87 | 0.12 | 0.907 | F 81% |
| 109 | 6.67 to 6.99 | 0.83 | 0.10 | 0.905 | F 80% |
| 110 | 6.73 to 7.10 | 0.85 | 0.09 | 0.903 | F 81% |
| 111 | 6.88 to 7.13 | 0.83 | 0.08 | 0.901 | F 80% |
| 112 | 6.96 to 7.20 | 0.80 | 0.09 | 0.899 | F 80% |
| 113 | 7.11 to 7.30 | 0.76 | 0.10 | 0.897 | F 80% |
| 114 | 7.21 to 7.34 | 0.80 | 0.12 | 0.895 | F 79% |
| 115 | 7.24 to 7.40 | 0.78 | 0.13 | 0.893 | F 80% |
| 116 | 7.32 to 7.50 | 0.85 | 0.14 | 0.891 | F 79% |
| 117 | 7.39 to 7.59 | 0.82 | 0.13 | 0.889 | F 79% |
| 118 | 7.43 to 7.67 | 0.83 | 0.14 | 0.887 | F 79% |
| 119 | 7.51 to 7.71 | 0.87 | 0.14 | 0.885 | F 80% |
| 120 | 7.59 to 7.79 | 0.82 | 0.09 | 0.883 | F 79% |
| 121 | 7.64 to 7.88 | 0.80 | 0.11 | 0.881 | F 78% |
| 122 | 7.71 to 7.94 | 0.76 | 0.09 | 0.879 | F 79% |
| 123 | 7.78 to 8.02 | 0.74 | 0.09 | 0.877 | F 80% |
| 124 | 7.87 to 8.14 | 0.75 | 0.10 | 0.874 | F 79% |
| 125 | 7.96 to 8.18 | 0.65 | 0.09 | 0.872 | F 78% |
| 126 | 8.05 to 8.25 | 0.63 | 0.12 | 0.869 | F 76% |
| 127 | 8.10 to 8.38 | 0.68 | 0.13 | 0.867 | F 77% |
| 128 | 8.32 to 8.51 | 0.63 | 0.08 | 0.862 | F 82% |
| 129 | 8.45 to 8.65 | 0.68 | 0.11 | 0.858 | F 83% |
| 130 | 8.59 to 8.77 | 0.75 | 0.10 | 0.854 | F 82% |
| 131 | 8.67 to 8.86 | 0.63 | 0.11 | 0.851 | F 84% |
| 132 | 8.77 to 8.98 | 0.56 | 0.11 | 0.847 | F 85% |
| 133 | 8.88 to 9.10 | 0.62 | 0.12 | 0.844 | F 85% |
| 134 | 8.99 to 9.17 | 0.60 | 0.13 | 0.841 | F 85% |
| 135 | 9.08 to 9.27 | 0.65 | 0.14 | 0.838 | F 84% |
| 136 | 9.12 to 9.41 | 0.67 | 0.19 | 0.836 | F 83% |
| 137 | 9.26 to 9.47 | 0.65 | 0.17 | 0.832 | F 86% |
| 138 | 9.39 to 9.62 | 0.74 | 0.17 | 0.828 | F 87% |
| 139 | 9.45 to 9.70 | 0.66 | 0.21 | 0.826 | F 86% |
| 140 | 9.55 to 9.92 | 0.75 | 0.52 | 0.822 | F 87% |
| 141 | 9.60 to 9.99 | 0.68 | 0.28 | 0.819 | F 87% |
| 142 | 9.73 to 10.16 | 0.69 | 0.30 | 0.814 | F 85% |
| 143 | 9.87 to 10.20 | 0.74 | 0.38 | 0.809 | F 82% |
| 144 | 10.06 to 10.32 | 1.07 | 0.34 | 0.805 | F 80% |
| 145 | 10.25 to 10.45 | 0.94 | 0.24 | 0.799 | F 80% |
| 146 | 10.37 to 10.54 | 0.58 | 0.43 | 0.796 | F 77% |
| 147 | 10.44 to 10.71 | 1.00 | 0.27 | 0.792 | F 78% |
| 148 | 10.56 to 10.81 | 0.92 | 0.34 | 0.789 | F 74% |
| 149 | 10.67 to 11.09 | 0.95 | 0.69 | 0.781 | F 68% |
| 150 | 10.86 to 11.16 | 0.88 | 0.48 | 0.777 | F 66% |
| 151 | 10.90 to 11.28 | 0.70 | 0.47 | 0.773 | F 71% |
| 152 | 11.10 to 11.55 | 0.51 | 0.36 | 0.768 | F 76% |
| 153 | 11.19 to 11.77 | 0.67 | 0.30 | 0.762 | F 72% |
| 154 | 11.27 to 11.93 | 0.80 | 0.26 | 0.757 | F 69% |
| 155 | 11.44 to 12.05 | 0.76 | 0.28 | 0.751 | F 69% |
| 156 | 11.58 to 12.31 | 0.89 | 0.32 | 0.744 | F 70% |
| 157 | 11.79 to 12.43 | 1.06 | 0.62 | 0.738 | F 75% |
| 158 | 12.00 to 12.58 | 1.01 | 0.47 | 0.732 | F 74% |
| 159 | 12.15 to 12.77 | 0.80 | 0.54 | 0.726 | F 76% |
| 160 | 12.27 to 12.83 | 0.73 | 0.61 | 0.720 | F 75% |
| 161 | 12.36 to 13.06 | 0.98 | 0.61 | 0.715 | F 77% |
| 162 | 12.53 to 13.15 | 0.93 | 0.79 | 0.711 | F 77% |
| 163 | 12.78 to 13.29 | 0.52 | 0.75 | 0.705 | F 76% |
| 164 | 13.07 to 13.49 | 0.42 | 0.42 | 0.697 | F 76% |
| 165 | 13.25 to 13.56 | 0.41 | 0.76 | 0.692 | F 79% |
| 166 | 13.53 to 13.79 | 0.12 | 0.75 | 0.680 | F 83% |
| 167 | 13.66 to 14.00 | 0.05 | 0.31 | 0.675 | F 74% |
| 168 | 13.76 to 14.15 | 0.56 | 0.36 | 0.670 | F 75% |
| 169 | 13.87 to 14.27 | 0.49 | 0.42 | 0.666 | F 75% |
| 170 | 14.10 to 14.45 | 0.41 | 0.36 | 0.659 | F 72% |
| 171 | 14.17 to 14.65 | 0.79 | 0.39 | 0.654 | F 68% |
| 172 | 14.23 to 14.69 | 0.77 | 0.35 | 0.651 | F 74% |
| 173 | 14.40 to 14.82 | 0.77 | 0.32 | 0.646 | F 69% |
| 174 | 14.56 to 15.07 | 0.68 | 0.39 | 0.638 | F 72% |
| 175 | 14.75 to 15.38 | 0.30 | 0.32 | 0.628 | F 77% |
| 176 | 14.98 to 15.57 | 0.51 | 0.30 | 0.618 | F 77% |
| 177 | 15.24 to 16.50 | 0.92 | 0.16 | 0.593 | F 70% |
| 178 | 15.82 to 16.59 | 0.73 | 0.13 | 0.586 | F 76% |
| 179 | 16.16 to 16.67 | 0.62 | 0.25 | 0.578 | F 67% |
| 180 | 16.37 to 16.76 | 0.71 | 0.16 | 0.574 | F 79% |

#### Expansion to first order

Warming at a fixed cell builds up a thermal pressure, positive in compression, whose slope with temperature is Σ c·γᵢ/V over the modes, where c is a mode's heat capacity. Letting the cell yield turns that into α = S·Σ c·γ/V. At 300 K, Cv = 2.6682 k per atom and V = 15.403 Å³ per atom, so Cv/V = 2.3917 MPa/K.

| Direction | γ, weighted by heat capacity | Thermal pressure's slope (MPa/K) | α (10⁻⁶/K) |
| --- | --- | --- | --- |
| xx | 1.240 | 2.965 | 24.28 |
| yy | 0.992 | 2.374 | 10.85 |
| zz | 1.037 | 2.479 | 45.78 |
| yz | 0.020 | 0.048 | −2.08 |
| xz | −0.096 | −0.230 | −5.68 |
| xy | −0.060 | −0.145 | −6.17 |

The first three add up to a volume coefficient of 80.9×10⁻⁶/K, and the shears are engineering strains. The tensor's principal values are 10.1, 24.7, 46.2×10⁻⁶/K. Zero-point motion alone swells the static cell by 1.10% in volume. The heat capacity at constant pressure adds T·V·α·C·α, which is 0.0714 k per atom at 300 K.

| T (K) | γ = αBV/Cv | α along a (10⁻⁶/K) | along b | along c | α volume | Volume over the static one (%) | Cp (J/(K mol of atoms)) |
| --- | --- | --- | --- | --- | --- | --- | --- |
| 30 | 1.489 | 3.24 | −1.86 | 8.67 | 11.70 | 1.114 | 2.298 |
| 40 | 1.443 | 5.42 | −1.58 | 13.33 | 19.48 | 1.130 | 3.948 |
| 50 | 1.404 | 7.64 | −0.95 | 17.69 | 27.28 | 1.153 | 5.691 |
| 75 | 1.317 | 12.27 | 1.04 | 26.28 | 43.53 | 1.243 | 9.702 |
| 100 | 1.249 | 15.51 | 3.05 | 31.78 | 54.78 | 1.366 | 12.909 |
| 125 | 1.197 | 17.84 | 4.84 | 35.13 | 62.50 | 1.514 | 15.398 |
| 150 | 1.160 | 19.57 | 6.35 | 37.17 | 67.92 | 1.677 | 17.324 |
| 200 | 1.111 | 21.92 | 8.54 | 39.26 | 74.71 | 2.035 | 19.993 |
| 250 | 1.083 | 23.36 | 9.94 | 40.18 | 78.56 | 2.419 | 21.668 |
| 300 | 1.066 | 24.28 | 10.85 | 40.65 | 80.91 | 2.818 | 22.778 |
| 350 | 1.055 | 24.90 | 11.46 | 40.91 | 82.44 | 3.227 | 23.557 |
| 400 | 1.047 | 25.32 | 11.88 | 41.07 | 83.47 | 3.642 | 24.132 |
| 450 | 1.042 | 25.63 | 12.19 | 41.17 | 84.21 | 4.061 | 24.577 |
| 500 | 1.038 | 25.86 | 12.41 | 41.25 | 84.75 | 4.484 | 24.937 |
| 600 | 1.033 | 26.16 | 12.71 | 41.33 | 85.47 | 5.335 | 25.498 |
| 700 | 1.030 | 26.35 | 12.90 | 41.39 | 85.91 | 6.192 | 25.934 |

Under 30 K the mesh is too coarse for the few modes that count. By 800 K the strain from warming has passed 1.7% in the mean or 3% in one direction, and a theory of first order gives no value.

#### The quasi-harmonic approximation over volume

At each of these volumes the cell's shape and the atoms were relaxed in the static potential, and the phonons were calculated again. Energies are in meV per atom, the static one being measured from the static minimum.

| Change (%) | Volume (Å³/atom) | Static energy | Static pressure (GPa) | Lowest mode (THz) | Mean (THz) | Phonons' free energy at 0 K | 300 K | 600 K | 900 K | In the fit |
| --- | --- | --- | --- | --- | --- | --- | --- | --- | --- | --- |
| −3.5 | 14.864 | 2.01 | 1.247 | 0.27 | 6.931 | 43.00 | −0.63 | −116.38 | −271.07 | no |
| −2.0 | 15.095 | 0.64 | 0.673 | 0.25 | 6.841 | 42.44 | −2.02 | −119.00 | −274.95 | yes |
| −1.0 | 15.249 | 0.16 | 0.326 | 0.25 | 6.787 | 42.10 | −2.80 | −120.47 | −277.13 | yes |
| 0.0 | 15.403 | 0.00 | 0.000 | 0.24 | 6.732 | 41.76 | −3.65 | −122.07 | −279.51 | yes |
| 1.0 | 15.557 | 0.15 | −0.303 | 0.23 | 6.679 | 41.43 | −4.53 | −123.74 | −281.98 | yes |
| 2.0 | 15.711 | 0.57 | −0.580 | 0.23 | 6.627 | 41.11 | −5.38 | −125.37 | −284.41 | yes |
| 3.5 | 15.942 | 1.68 | −0.948 | 0.22 | 6.557 | 40.68 | −6.57 | −127.63 | −287.77 | yes |
| 5.0 | 16.173 | 3.28 | −1.263 | 0.20 | 6.494 | 40.28 | −7.68 | −129.74 | −290.91 | yes |
| 7.0 | 16.481 | 6.02 | −1.541 | 0.16 | 6.435 | 39.92 | −8.82 | −131.95 | −294.19 | yes |
| 9.5 | 16.866 | 9.97 | −1.712 | 0.10 | 6.390 | 39.64 | −9.83 | −133.91 | −297.12 | yes |

Modes that are imaginary or under 0.1 THz are left out of the sums, and take their entropy with them. So the fit uses the longest run of volumes round the static one in which a real lowest mode keeps a third of its frequency, the share that is left out changes by under 0.05%, the cell relaxed, and the results lie on smooth curves.

The static energy is fitted by a third-order Birch–Murnaghan curve, which gives the calculated pressures within 0.07 GPa, and the phonons' free energy by a parabola, which misses it at 300 K by at most 0.145 meV per atom. Their sum F is least at the equilibrium volume. There B = V·∂²F/∂V², α = (∂s/∂V)/B with s the entropy, and Cp = Cv + T·V·B·α².

| T (K) | Volume (Å³/atom) | B (GPa) | α volume (10⁻⁶/K) | The same to first order | Cp (J/(K mol of atoms)) |
| --- | --- | --- | --- | --- | --- |
| 0 | 15.5627 | 32.3 | 0.0 | 0.0 | 0.000 |
| 50 | 15.5707 | 32.1 | 27.4 | 27.3 | 5.827 |
| 75 | 15.5849 | 31.9 | 43.2 | 43.5 | 9.854 |
| 100 | 15.6039 | 31.7 | 54.0 | 54.8 | 13.055 |
| 125 | 15.6265 | 31.4 | 61.3 | 62.5 | 15.531 |
| 150 | 15.6513 | 31.1 | 66.4 | 67.9 | 17.441 |
| 200 | 15.7062 | 30.6 | 72.4 | 74.7 | 20.073 |
| 250 | 15.7642 | 30.1 | 75.4 | 78.6 | 21.706 |
| 300 | 15.8244 | 29.7 | 76.8 | 80.9 | 22.769 |
| 350 | 15.8855 | 29.3 | 77.2 | 82.4 | 23.495 |
| 400 | 15.9471 | 28.9 | 77.0 | 83.5 | 24.012 |
| 450 | 16.0086 | 28.6 | 76.4 | 84.2 | 24.393 |
| 500 | 16.0693 | 28.3 | 75.4 | 84.7 | 24.681 |
| 600 | 16.1889 | 28.0 | 72.7 | 85.5 | 25.077 |
| 700 | 16.3045 | 27.8 | 69.3 | 85.9 | 25.321 |
| 800 | 16.4147 | 27.8 | 65.5 | none | 25.471 |
| 900 | 16.5192 | 28.0 | 61.3 | none | 25.559 |
| 1000 | 16.6171 | 28.4 | 57.1 | none | 25.604 |

#### Error bars

The first-order calculation was repeated with a supercell of 1140 atoms, a mesh of 6×6×4 and strains of ±1.0%. Its lowest mode is 0.16 THz. At 300 K the two runs give the following.

| Run | α along a (10⁻⁶/K) | along b | along c | α volume | γ = αBV/Cv | Static B (GPa) | Cp (J/(K mol of atoms)) | Entropy (J/(K mol of atoms)) |
| --- | --- | --- | --- | --- | --- | --- | --- | --- |
| Main | 24.28 | 10.85 | 40.65 | 80.91 | 1.07 | 31.50 | 22.78 | 29.17 |
| Repeated | 25.03 | 12.44 | 39.01 | 80.85 | 1.06 | 31.48 | 22.78 | 29.18 |

The fit over volume was repeated without an outer volume.

| Fit | B (GPa) | α volume (10⁻⁶/K) |
| --- | --- | --- |
| All volumes | 29.68 | 76.81 |
| Without the smallest | 30.87 | 75.69 |
| Without the largest | 28.41 | 81.48 |

| Value | Source | Arithmetic | Change |
| --- | --- | --- | --- |
| Volume expansion, first order (10⁻⁶/K) | supercell, mesh and strain | 80.85 − 80.91 | −0.06 |
| Volume expansion, first order (10⁻⁶/K) | the two theories | 76.81 − 80.91 | −4.10 |
| Volume expansion, quasi-harmonic over volume (10⁻⁶/K) | the two theories | 80.91 − 76.81 | 4.10 |
| Volume expansion, quasi-harmonic over volume (10⁻⁶/K) | the fit's range | 81.48 − 76.81 | 4.67 |
| Grüneisen parameter, αBV/Cv | supercell, mesh and strain | 1.06 − 1.07 | −0.01 |
| Grüneisen parameter, αBV/Cv | the two theories | −4.10 × 0.0132, which is BV/Cv in 10⁶ K | −0.05 |
| Cp (J/(K mol of atoms)) | supercell, mesh and strain | 22.78 − 22.78 | 0.00 |
| Cp (J/(K mol of atoms)) | the expansion's bar | 2 × 4.10/80.91 × 0.59, which is Cp − Cv | 0.06 |
| Vibrational entropy (J/(K mol of atoms)) | supercell, mesh and strain | 29.18 − 29.17 | 0.01 |
| Static bulk modulus (GPa) | supercell, mesh and strain | 31.48 − 31.50 | −0.02 |
| Bulk modulus, quasi-harmonic over volume (GPa) | the fit's range | 28.41 − 29.68 | −1.27 |

A value's bar is the root of the sum of the squares of its changes, and at least one in the last place that is printed.

### The polymorph's values

| At 300 K | Value | Error bar | The bar covers | Spread among orderings |
| --- | --- | --- | --- | --- |
| Volume expansion, first order (10⁻⁶/K) | 81.2 | ±3.2 | supercell, mesh and strain; the two theories | 1.3 |
| Volume expansion, quasi-harmonic over volume (10⁻⁶/K) | 80.1 | ±3.6 | the two theories; the fit's range | 1.2 |
| Grüneisen parameter, αBV/Cv | 1.06 | ±0.04 | supercell, mesh and strain; the two theories | 0.02 |
| Cp (J/(K mol of atoms)) | 22.76 | ±0.05 | supercell, mesh and strain; the expansion's bar | 0.01 |
| Vibrational entropy (J/(K mol of atoms)) | 29.10 | ±0.01 | supercell, mesh and strain | 0.03 |
| Static bulk modulus (GPa) | 31.1 | ±0.1 | supercell, mesh and strain | 0.1 |
| Bulk modulus, quasi-harmonic over volume (GPa) | 28.4 | ±1.0 | the fit's range | 0.5 |
| Cp (J/(g K)) | 0.669 | ±0.002 | supercell, mesh and strain; the expansion's bar | 0.000 |
| Debye temperature of the hot limit, from the mean square frequency (K) | 484 | not calculated | nothing | 1 |

The linear expansion of ordering F3-6 at 300 K, to first order and in 10⁻⁶/K, is:

| Run | Along a | Along b | Along c | Least principal value | Middle | Greatest |
| --- | --- | --- | --- | --- | --- | --- |
| Main | 27.1 | 11.2 | 38.0 | 10.7 | 27.4 | 41.7 |
| Repeated with other settings | 26.4 | 10.2 | 40.8 | 9.4 | 26.7 | 46.5 |

As a test, six supercells were drawn from the harmonic phonons' own distribution of displacements, with zero-point motion. This is the rms force that the harmonic constants miss in them, as a share of the whole, at the first of 100, 300 and 600 K where it passes 40%. The test's supercell is smaller than the phonons', and has harmonic constants of its own. A large share need not shift an element's mean frequency much.

| T (K) | All atoms of ordering F3-6 | F | Mg | K | Zn | Sn |
| --- | --- | --- | --- | --- | --- | --- |
| 300 | 34% | 32% | 26% | 43% | 36% | 38% |
| 600 | 51% | 50% | 38% | 63% | 53% | 48% |

| T (K) | All atoms of ordering F3-1 | F | Mg | K | Zn | Sn |
| --- | --- | --- | --- | --- | --- | --- |
| 300 | 35% | 34% | 28% | 42% | 35% | 39% |
| 600 | 56% | 54% | 36% | 57% | 72% | 55% |

| T (K) | All atoms of ordering S149 | F | Mg | K | Zn | Sn |
| --- | --- | --- | --- | --- | --- | --- |
| 300 | 36% | 35% | 28% | 46% | 31% | 37% |
| 600 | 51% | 51% | 37% | 62% | 45% | 50% |

Each error bar is the weighted mean of the orderings' own. No bar covers anharmonicity beyond the quasi-harmonic level or the functional's error. In ordering F3-6 51% of the rms force at 600 K isn't harmonic, so its values at that temperature and above are rough. For K in ordering F3-6 43% of the rms force isn't harmonic at 300 K, so that element's motion is rough from there. In ordering F3-1 56% of the rms force at 600 K isn't harmonic, so its values at that temperature and above are rough. For K in ordering F3-1 42% of the rms force isn't harmonic at 300 K, so that element's motion is rough from there. In ordering S149 51% of the rms force at 600 K isn't harmonic, so its values at that temperature and above are rough. For K in ordering S149 46% of the rms force isn't harmonic at 300 K, so that element's motion is rough from there. No separate long-range electric term is added to the phonons, so the splitting of longitudinal from transverse optical modes is missing at Γ and rough near it. Values above room temperature assume that the phase survives.

## Inelastic neutron scattering of polymorph F3

The phonons here are calculated in the learned interatomic potential that was used for the structure search.

A neutron that creates a phonon loses that phonon's energy, so the scattering at each momentum transfer Q maps the spectrum. For one mode of angular frequency ω and eigenvector e, the strength is |Σ b·exp(−Q·U·Q/2)·(Q·e)/√m|²·(n + 1)·ħ/(2ω). Σ runs over the primitive cell's N atoms, b is the natural element's coherent scattering length in pymatgen's table, U the atom's mean square displacement, m its mass and n the mode's occupation. The dynamical matrix is taken at Q with the atoms' positions in its phases, so e already holds the phase factor through which the atoms interfere. S(Q, E) is the sum of the strengths in an energy bin, averaged over the directions of Q, and divided by N and by the bin's width. Modes under 0.1 THz are left out.

Polymorph F3 is an ensemble of orderings. This covers ordering F3-6 (P1, 60 atoms), ordering F3-1 (P1, 60 atoms) and ordering S149 (P1, 60 atoms), which stand for 48%, 47% and 6% of its weight at 300 K, each for itself and for any uncalculated orderings that are assigned to it.

### Ordering F3-6

The phonons are the learned potential's, from a supercell of 2760 atoms. In each of 40 shells of Q, 0.25 1/Å thick, 100 vectors were drawn at random. The table gives S(Q, E) in thousandths of fm² per meV and atom, averaged over ranges of Q in 1/Å. Empty rows are skipped. Below the optical modes the scattering comes from few of the vectors, and is the least sure. Warming fills the low modes, but its thermal factor also weakens every one-phonon line, so the warm spectrum can lie under the cold one at high energies.

| Energy (meV) | 20 K, Q 0 to 2 | 20 K, Q 2 to 4 | 20 K, Q 4 to 6 | 20 K, Q 6 to 8 | 20 K, Q 8 to 10 | 300 K, Q 2 to 10 |
| --- | --- | --- | --- | --- | --- | --- |
| 0.0 to 1.8 | 0.4 | 4.1 | 19.7 | 19.9 | 70.2 | 155.4 |
| 1.8 to 3.7 | 1.0 | 16.6 | 33.6 | 64.1 | 81.9 | 189.1 |
| 3.7 to 5.5 | 3.3 | 38.1 | 90.8 | 178.7 | 234.4 | 313.2 |
| 5.5 to 7.3 | 2.7 | 33.3 | 78.1 | 141.2 | 191.6 | 210.6 |
| 7.3 to 9.2 | 2.5 | 34.5 | 85.6 | 142.6 | 191.2 | 180.7 |
| 9.2 to 11.0 | 2.4 | 33.6 | 84.1 | 145.7 | 186.9 | 162.3 |
| 11.0 to 12.8 | 2.5 | 33.8 | 82.2 | 148.1 | 206.4 | 153.3 |
| 12.8 to 14.7 | 2.6 | 36.5 | 94.5 | 164.0 | 221.4 | 156.8 |
| 14.7 to 16.5 | 3.1 | 35.9 | 92.5 | 165.1 | 218.9 | 142.0 |
| 16.5 to 18.3 | 3.3 | 35.1 | 87.2 | 154.3 | 207.9 | 124.1 |
| 18.3 to 20.2 | 3.4 | 31.0 | 76.7 | 138.7 | 183.0 | 102.5 |
| 20.2 to 22.0 | 3.3 | 30.0 | 71.5 | 127.1 | 178.1 | 93.4 |
| 22.0 to 23.8 | 3.3 | 25.9 | 60.4 | 110.1 | 149.5 | 75.0 |
| 23.8 to 25.7 | 3.4 | 23.7 | 54.5 | 101.2 | 135.8 | 67.1 |
| 25.7 to 27.5 | 3.3 | 20.3 | 48.7 | 85.9 | 119.8 | 57.1 |
| 27.5 to 29.3 | 3.1 | 16.9 | 41.9 | 75.6 | 105.0 | 46.8 |
| 29.3 to 31.2 | 3.2 | 16.5 | 40.7 | 72.2 | 101.5 | 42.2 |
| 31.2 to 33.0 | 2.9 | 14.8 | 36.7 | 63.1 | 89.6 | 37.0 |
| 33.0 to 34.9 | 2.1 | 10.7 | 25.7 | 46.9 | 72.7 | 29.2 |
| 34.9 to 36.7 | 2.0 | 10.7 | 23.9 | 45.4 | 66.9 | 27.4 |
| 36.7 to 38.5 | 1.3 | 8.8 | 22.1 | 38.5 | 56.5 | 21.7 |
| 38.5 to 40.4 | 1.4 | 9.9 | 25.2 | 45.5 | 62.2 | 24.7 |
| 40.4 to 42.2 | 1.0 | 7.6 | 19.7 | 36.5 | 48.4 | 20.1 |
| 42.2 to 44.0 | 0.7 | 7.2 | 18.1 | 34.6 | 47.4 | 20.3 |
| 44.0 to 45.9 | 0.6 | 5.6 | 13.9 | 26.0 | 36.6 | 15.3 |
| 45.9 to 47.7 | 0.7 | 4.7 | 12.9 | 23.1 | 33.2 | 12.0 |
| 47.7 to 49.5 | 0.7 | 4.6 | 12.9 | 21.4 | 33.6 | 13.2 |
| 49.5 to 51.4 | 0.8 | 4.2 | 12.5 | 19.0 | 30.1 | 11.4 |
| 51.4 to 53.2 | 0.9 | 4.1 | 11.1 | 17.0 | 28.5 | 10.4 |
| 53.2 to 55.0 | 1.3 | 5.2 | 14.6 | 21.4 | 36.3 | 12.4 |
| 55.0 to 56.9 | 0.8 | 3.2 | 8.5 | 13.8 | 21.4 | 7.5 |
| 56.9 to 58.7 | 0.9 | 4.0 | 10.8 | 16.9 | 27.2 | 9.2 |
| 58.7 to 60.5 | 0.7 | 2.7 | 7.4 | 11.6 | 19.3 | 6.6 |
| 60.5 to 62.4 | 0.6 | 2.3 | 6.6 | 10.5 | 16.4 | 5.9 |
| 62.4 to 64.2 | 0.8 | 2.6 | 7.9 | 12.2 | 20.1 | 7.1 |
| 64.2 to 66.0 | 0.8 | 2.7 | 7.9 | 11.2 | 19.5 | 7.2 |
| 66.0 to 67.9 | 0.7 | 2.1 | 6.3 | 9.6 | 16.6 | 5.9 |
| 67.9 to 69.7 | 0.1 | 0.4 | 1.1 | 1.7 | 3.3 | 1.1 |
| 69.7 to 71.5 | 0.1 | 0.4 | 1.2 | 1.6 | 3.0 | 1.0 |

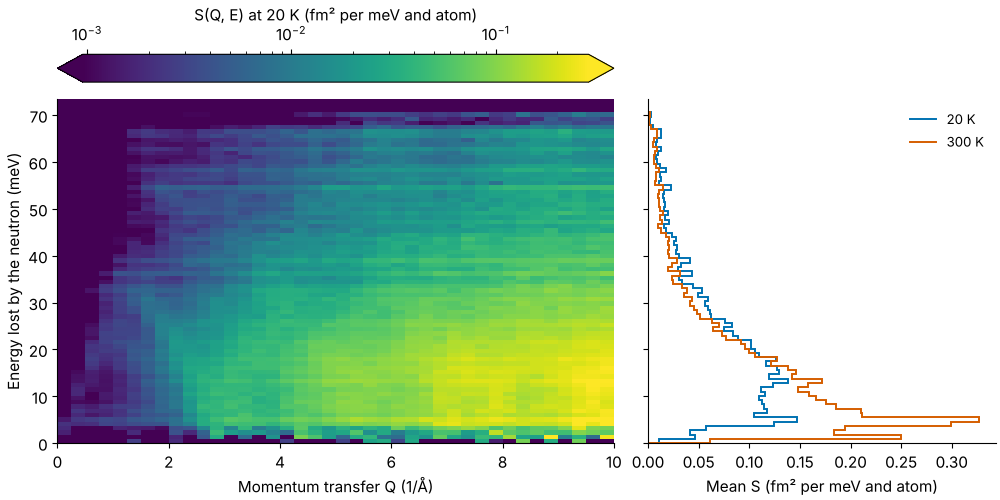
The coherent one-phonon scattering by a powder of ordering F3-6 at 20 K (left, on a logarithmic scale), and its mean over Q from 2 to 10 1/Å at two temperatures (right). The speckle comes from sampling 100 vectors in each shell of Q.

These are the peaks of the mean spectrum at 20 K. A peak is a bin, 0.92 meV wide, that stands over three combined standard errors above the dip between it and any higher one. The search starts after the first bin that lies wholly above 0.1 THz, and at most the ten highest are listed.

| Energy (meV) | THz | S (fm² per meV and atom) | Standard error of S over ten batches of directions |
| --- | --- | --- | --- |
| 5.0 | 1.22 | 0.1469 | ±0.0027 |
| 6.9 | 1.66 | 0.1173 | ±0.0018 |
| 13.3 | 3.22 | 0.1384 | ±0.0016 |
| 15.1 | 3.66 | 0.1292 | ±0.0013 |
| 17.9 | 4.32 | 0.1263 | ±0.0009 |
| 25.2 | 6.10 | 0.0825 | ±0.0014 |
| 30.7 | 7.43 | 0.0595 | ±0.0005 |
| 32.6 | 7.87 | 0.0530 | ±0.0005 |
| 36.2 | 8.76 | 0.0429 | ±0.0009 |
| 39.0 | 9.43 | 0.0413 | ±0.0007 |

### Ordering F3-1

The phonons are the learned potential's, from a supercell of 2760 atoms. In each of 40 shells of Q, 0.25 1/Å thick, 100 vectors were drawn at random. The table gives S(Q, E) in thousandths of fm² per meV and atom, averaged over ranges of Q in 1/Å. Empty rows are skipped. Below the optical modes the scattering comes from few of the vectors, and is the least sure. Warming fills the low modes, but its thermal factor also weakens every one-phonon line, so the warm spectrum can lie under the cold one at high energies.

| Energy (meV) | 20 K, Q 0 to 2 | 20 K, Q 2 to 4 | 20 K, Q 4 to 6 | 20 K, Q 6 to 8 | 20 K, Q 8 to 10 | 300 K, Q 2 to 10 |
| --- | --- | --- | --- | --- | --- | --- |
| 0.0 to 1.9 | 0.3 | 4.3 | 21.1 | 22.5 | 68.9 | 161.1 |
| 1.9 to 3.7 | 1.0 | 17.9 | 37.0 | 74.0 | 93.9 | 205.5 |
| 3.7 to 5.6 | 3.4 | 39.7 | 93.8 | 187.4 | 240.9 | 317.3 |
| 5.6 to 7.5 | 2.7 | 32.7 | 76.9 | 134.8 | 187.7 | 197.7 |
| 7.5 to 9.4 | 2.5 | 35.4 | 89.8 | 147.6 | 194.7 | 185.1 |
| 9.4 to 11.2 | 2.3 | 32.8 | 83.7 | 143.6 | 188.7 | 158.5 |
| 11.2 to 13.1 | 2.6 | 36.6 | 90.0 | 159.4 | 221.4 | 163.3 |
| 13.1 to 15.0 | 2.8 | 36.7 | 97.1 | 170.1 | 226.0 | 157.3 |
| 15.0 to 16.8 | 3.0 | 34.8 | 87.4 | 155.7 | 206.8 | 131.1 |
| 16.8 to 18.7 | 3.4 | 34.9 | 86.7 | 155.4 | 208.1 | 122.2 |
| 18.7 to 20.6 | 3.4 | 30.5 | 75.3 | 135.5 | 178.7 | 98.8 |
| 20.6 to 22.5 | 3.4 | 29.6 | 70.1 | 124.3 | 175.9 | 88.8 |
| 22.5 to 24.3 | 3.5 | 25.6 | 58.2 | 106.8 | 143.5 | 71.4 |
| 24.3 to 26.2 | 3.3 | 23.7 | 54.6 | 97.4 | 135.0 | 65.8 |
| 26.2 to 28.1 | 3.2 | 17.5 | 43.4 | 77.9 | 109.3 | 49.6 |
| 28.1 to 30.0 | 3.1 | 17.3 | 40.9 | 75.1 | 105.0 | 45.2 |
| 30.0 to 31.8 | 2.8 | 14.4 | 35.8 | 62.2 | 87.2 | 35.4 |
| 31.8 to 33.7 | 2.7 | 13.6 | 33.1 | 59.9 | 86.9 | 34.8 |
| 33.7 to 35.6 | 2.0 | 10.5 | 23.8 | 44.2 | 64.7 | 26.9 |
| 35.6 to 37.4 | 2.1 | 10.4 | 24.4 | 44.3 | 65.2 | 25.0 |
| 37.4 to 39.3 | 1.1 | 8.8 | 21.8 | 39.9 | 56.2 | 22.3 |
| 39.3 to 41.2 | 1.1 | 7.7 | 19.6 | 34.9 | 48.7 | 18.8 |
| 41.2 to 43.1 | 0.7 | 7.2 | 18.6 | 33.8 | 46.6 | 19.0 |
| 43.1 to 44.9 | 0.7 | 6.5 | 17.1 | 33.1 | 45.2 | 19.4 |
| 44.9 to 46.8 | 0.7 | 5.7 | 15.4 | 27.7 | 37.5 | 15.0 |
| 46.8 to 48.7 | 0.6 | 4.7 | 12.8 | 22.1 | 32.7 | 12.3 |
| 48.7 to 50.5 | 0.7 | 4.0 | 11.8 | 18.3 | 28.7 | 11.0 |
| 50.5 to 52.4 | 0.9 | 4.6 | 13.6 | 20.1 | 33.5 | 12.5 |
| 52.4 to 54.3 | 1.1 | 5.4 | 13.9 | 23.2 | 36.7 | 13.0 |
| 54.3 to 56.2 | 0.9 | 3.7 | 10.6 | 15.4 | 26.9 | 8.8 |
| 56.2 to 58.0 | 1.1 | 4.2 | 11.9 | 18.8 | 30.0 | 10.3 |
| 58.0 to 59.9 | 0.3 | 1.2 | 3.3 | 5.6 | 8.1 | 2.4 |
| 59.9 to 61.8 | 0.6 | 2.3 | 6.1 | 8.1 | 15.1 | 5.0 |
| 61.8 to 63.7 | 1.1 | 3.8 | 10.7 | 17.4 | 27.4 | 9.8 |
| 63.7 to 65.5 | 0.8 | 2.7 | 7.7 | 11.6 | 20.2 | 7.1 |
| 65.5 to 67.4 | 0.9 | 2.5 | 7.9 | 11.8 | 20.6 | 7.5 |
| 67.4 to 69.3 | 0.1 | 0.5 | 1.2 | 1.7 | 2.9 | 1.1 |
| 69.3 to 71.1 | 0.1 | 0.5 | 1.7 | 2.3 | 4.2 | 1.5 |
| 71.1 to 73.0 | 0.1 | 0.2 | 0.6 | 0.8 | 1.6 | 0.5 |

These are the peaks of the mean spectrum at 20 K. A peak is a bin, 0.94 meV wide, that stands over three combined standard errors above the dip between it and any higher one. The search starts after the first bin that lies wholly above 0.1 THz, and at most the ten highest are listed.

| Energy (meV) | THz | S (fm² per meV and atom) | Standard error of S over ten batches of directions |
| --- | --- | --- | --- |
| 5.1 | 1.24 | 0.1460 | ±0.0029 |
| 8.0 | 1.92 | 0.1193 | ±0.0023 |
| 14.5 | 3.51 | 0.1343 | ±0.0013 |
| 17.3 | 4.19 | 0.1270 | ±0.0015 |
| 32.3 | 7.81 | 0.0532 | ±0.0005 |
| 37.0 | 8.94 | 0.0405 | ±0.0009 |
| 41.7 | 10.07 | 0.0337 | ±0.0004 |
| 44.5 | 10.75 | 0.0292 | ±0.0003 |
| 52.9 | 12.79 | 0.0242 | ±0.0004 |
| 54.8 | 13.24 | 0.0177 | ±0.0005 |

### Ordering S149

The phonons are the learned potential's, from a supercell of 2760 atoms. In each of 40 shells of Q, 0.25 1/Å thick, 100 vectors were drawn at random. The table gives S(Q, E) in thousandths of fm² per meV and atom, averaged over ranges of Q in 1/Å. Empty rows are skipped. Below the optical modes the scattering comes from few of the vectors, and is the least sure. Warming fills the low modes, but its thermal factor also weakens every one-phonon line, so the warm spectrum can lie under the cold one at high energies.

| Energy (meV) | 20 K, Q 0 to 2 | 20 K, Q 2 to 4 | 20 K, Q 4 to 6 | 20 K, Q 6 to 8 | 20 K, Q 8 to 10 | 300 K, Q 2 to 10 |
| --- | --- | --- | --- | --- | --- | --- |
| 0.0 to 1.8 | 0.4 | 4.0 | 18.0 | 20.3 | 36.6 | 119.5 |
| 1.8 to 3.6 | 0.9 | 17.0 | 34.4 | 69.6 | 112.5 | 225.9 |
| 3.6 to 5.4 | 3.5 | 40.2 | 98.6 | 194.4 | 250.8 | 331.7 |
| 5.4 to 7.2 | 2.5 | 33.3 | 78.4 | 137.2 | 192.2 | 203.9 |
| 7.2 to 9.0 | 2.6 | 36.2 | 90.1 | 148.8 | 199.0 | 188.0 |
| 9.0 to 10.8 | 2.4 | 33.4 | 83.4 | 143.4 | 187.1 | 160.3 |
| 10.8 to 12.6 | 2.5 | 34.1 | 84.1 | 149.8 | 204.2 | 152.3 |
| 12.6 to 14.4 | 2.6 | 34.8 | 90.3 | 155.4 | 212.1 | 148.7 |
| 14.4 to 16.2 | 3.1 | 37.2 | 95.6 | 171.5 | 226.5 | 146.7 |
| 16.2 to 18.0 | 3.2 | 35.2 | 88.2 | 154.1 | 206.9 | 125.5 |
| 18.0 to 19.8 | 3.4 | 32.2 | 80.1 | 144.4 | 189.2 | 107.4 |
| 19.8 to 21.6 | 3.5 | 31.6 | 74.7 | 133.2 | 180.3 | 96.9 |
| 21.6 to 23.4 | 3.5 | 27.5 | 62.2 | 114.2 | 158.0 | 77.9 |
| 23.4 to 25.2 | 3.4 | 23.2 | 54.9 | 98.9 | 135.3 | 65.7 |
| 25.2 to 27.0 | 3.4 | 21.6 | 50.3 | 92.7 | 129.9 | 60.7 |
| 27.0 to 28.8 | 3.1 | 16.2 | 41.4 | 73.4 | 103.2 | 46.1 |
| 28.8 to 30.6 | 3.2 | 17.6 | 41.7 | 72.8 | 103.7 | 43.7 |
| 30.6 to 32.4 | 3.1 | 16.3 | 39.9 | 71.6 | 101.6 | 41.3 |
| 32.4 to 34.2 | 2.3 | 12.3 | 28.4 | 53.8 | 75.7 | 31.4 |
| 34.2 to 36.0 | 1.7 | 8.0 | 19.3 | 34.1 | 52.8 | 20.8 |
| 36.0 to 37.8 | 1.9 | 10.4 | 26.0 | 46.3 | 67.8 | 25.6 |
| 37.8 to 39.7 | 1.6 | 9.6 | 24.6 | 46.4 | 62.0 | 24.3 |
| 39.7 to 41.5 | 0.9 | 7.7 | 19.4 | 35.2 | 48.0 | 19.5 |
| 41.5 to 43.3 | 0.6 | 6.6 | 17.6 | 30.7 | 46.2 | 19.0 |
| 43.3 to 45.1 | 0.6 | 6.4 | 15.8 | 28.4 | 40.4 | 17.2 |
| 45.1 to 46.9 | 0.9 | 6.1 | 16.9 | 29.0 | 39.8 | 15.8 |
| 46.9 to 48.7 | 0.6 | 4.1 | 11.0 | 19.3 | 26.1 | 10.5 |
| 48.7 to 50.5 | 0.6 | 3.9 | 11.1 | 18.5 | 28.1 | 11.0 |
| 50.5 to 52.3 | 0.8 | 4.3 | 12.4 | 19.2 | 31.0 | 11.0 |
| 52.3 to 54.1 | 1.0 | 4.5 | 11.9 | 19.0 | 30.0 | 10.6 |
| 54.1 to 55.9 | 0.9 | 3.8 | 10.5 | 15.9 | 26.2 | 8.6 |
| 55.9 to 57.7 | 0.9 | 3.4 | 10.2 | 15.4 | 24.8 | 8.0 |
| 57.7 to 59.5 | 1.2 | 4.3 | 11.4 | 18.2 | 30.9 | 10.5 |
| 59.5 to 61.3 | 1.1 | 4.1 | 11.4 | 17.6 | 30.3 | 10.8 |
| 61.3 to 63.1 | 0.5 | 1.9 | 5.4 | 7.8 | 14.0 | 4.6 |
| 63.1 to 64.9 | 0.4 | 1.5 | 4.6 | 7.5 | 11.6 | 3.9 |
| 64.9 to 66.7 | 0.2 | 0.9 | 2.5 | 3.5 | 6.3 | 2.2 |
| 66.7 to 68.5 | 0.8 | 2.5 | 7.5 | 11.3 | 19.1 | 6.9 |
| 68.5 to 70.3 | 0.4 | 1.3 | 3.7 | 5.2 | 8.8 | 3.1 |

These are the peaks of the mean spectrum at 20 K. A peak is a bin, 0.90 meV wide, that stands over three combined standard errors above the dip between it and any higher one. The search starts after the first bin that lies wholly above 0.1 THz, and at most the ten highest are listed.

| Energy (meV) | THz | S (fm² per meV and atom) | Standard error of S over ten batches of directions |
| --- | --- | --- | --- |
| 5.0 | 1.20 | 0.1581 | ±0.0014 |
| 8.6 | 2.07 | 0.1240 | ±0.0023 |
| 14.9 | 3.60 | 0.1377 | ±0.0016 |
| 26.6 | 6.43 | 0.0749 | ±0.0005 |
| 30.2 | 7.30 | 0.0607 | ±0.0010 |
| 37.4 | 9.04 | 0.0450 | ±0.0003 |
| 43.7 | 10.57 | 0.0316 | ±0.0007 |
| 46.4 | 11.22 | 0.0254 | ±0.0006 |
| 50.9 | 12.31 | 0.0202 | ±0.0004 |
| 52.7 | 12.75 | 0.0207 | ±0.0005 |

### Limits

As a test, six supercells were drawn from the harmonic phonons' own distribution of displacements, with zero-point motion. This is the rms force that the harmonic constants miss in them, as a share of the whole, at the first of 100, 300 and 600 K where it passes 40%. The test's supercell is smaller than the phonons', and has harmonic constants of its own. A large share need not shift an element's mean frequency much.

| T (K) | All atoms of ordering F3-6 | F | Mg | K | Zn | Sn |
| --- | --- | --- | --- | --- | --- | --- |
| 300 | 34% | 32% | 26% | 43% | 36% | 38% |
| 600 | 51% | 50% | 38% | 63% | 53% | 48% |

| T (K) | All atoms of ordering F3-1 | F | Mg | K | Zn | Sn |
| --- | --- | --- | --- | --- | --- | --- |
| 300 | 35% | 34% | 28% | 42% | 35% | 39% |
| 600 | 56% | 54% | 36% | 57% | 72% | 55% |

| T (K) | All atoms of ordering S149 | F | Mg | K | Zn | Sn |
| --- | --- | --- | --- | --- | --- | --- |
| 300 | 36% | 35% | 28% | 46% | 31% | 37% |
| 600 | 51% | 51% | 37% | 62% | 45% | 50% |

The bars cover the sampling alone. Incoherent scattering, absorption, scattering by several phonons and the modes' widths are left out, as is which Q and E an instrument can reach. In ordering F3-6 51% of the rms force at 600 K isn't harmonic, so its values at that temperature and above are rough. For K in ordering F3-6 43% of the rms force isn't harmonic at 300 K, so that element's motion is rough from there. In ordering F3-1 56% of the rms force at 600 K isn't harmonic, so its values at that temperature and above are rough. For K in ordering F3-1 42% of the rms force isn't harmonic at 300 K, so that element's motion is rough from there. In ordering S149 51% of the rms force at 600 K isn't harmonic, so its values at that temperature and above are rough. For K in ordering S149 46% of the rms force isn't harmonic at 300 K, so that element's motion is rough from there. No separate long-range electric term is added to the phonons, so the splitting of longitudinal from transverse optical modes is missing at Γ and rough near it.

## Powder patterns and thermal motion of polymorph F3

DFT here is VASP in r²SCAN+rVV10.

The phonons here are calculated in the learned interatomic potential that was used for the structure search.

A powder pattern is how a laboratory would recognise the phase. The lines' places follow from the cell by Bragg's law, λ = 2d sin θ, and their strengths from the structure factor F = Σ f·exp(−2π² g·U·g)·exp(2πi g·r), summed over the atoms. Here g is the reciprocal vector of length 1/d, r an atom's place, U its tensor of mean square displacements, and f its scattering strength. For X-rays f starts at the atomic number and falls with sin θ/λ, and for neutrons it's a fixed length, which doesn't grow with the atomic number. Both come from standard tables for neutral, natural atoms. The wavelength is set to λ = 1.5406 Å (copper Kα₁) throughout.

Polymorph F3 is an ensemble of orderings. Patterns were simulated for ordering F3-6 (P1, 60 atoms), ordering F3-1 (P1, 60 atoms) and ordering S149 (P1, 60 atoms), which stand for 48%, 47% and 6% of its weight at 300 K, each for itself and for any uncalculated orderings that are assigned to it. The drawn pattern is their sum with those weights. Each is a periodic ordering, so disorder within a crystal isn't included.

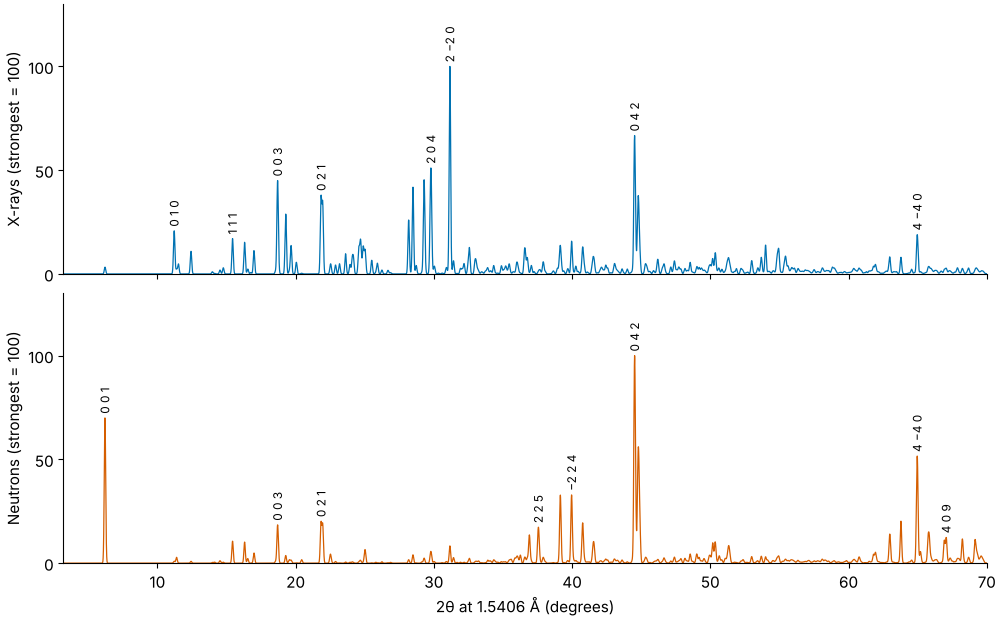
The calculated powder pattern of ordering F3-6, ordering F3-1 and ordering S149, added by their weights as separate crystallites, for X-rays (top) and neutrons (bottom). Lines are given a full width of 0.12°, and some strong peaks are labelled, in the conventional cell of ordering F3-6, by the reflection that adds the most at their top.

### Ordering F3-6

DFT's static cell, in P1, has a = 8.018, b = 8.100 and c = 14.864 Å, with α = 75.6°, β = 77.4° and γ = 89.8°. The thermal strain comes from the learned potential's phonons in twelve strained cells. To first order it is the elastic compliance times Σ E·γ/V, where E is a mode's energy with its zero-point part, γ its Grüneisen tensor and V the volume. At 300 K that gives 0.98%, 0.50% and 1.19% along a, b and c. The cell then has a = 8.096, b = 8.140 and c = 15.041 Å, with α = 75.9°, β = 77.5° and γ = 89.9°, which is 2.8% larger in volume. The fractional coordinates are left as DFT's.

#### Thermal motion

An atom of mass m has U = Σ E·e·e*/(m·ω²), averaged over the mesh's wave vectors and summed over the branches, where E is a mode's energy with its zero-point part and e the atom's part of its eigenvector. These come from the learned potential's harmonic phonons, on a mesh of 8×8×4. A finite mesh misses a little of the longest waves' motion. At 300 K the distinct sites have the following, in Å², with B = 8π²U for the mean.

| Element and Wyckoff letter | x | y | z | Least U | Middle | Greatest | Mean U | B |
| --- | --- | --- | --- | --- | --- | --- | --- | --- |
| F a | 0.6869 | 0.2039 | 0.0571 | 0.0105 | 0.0140 | 0.0144 | 0.0130 | 1.03 |
| F a | 0.5609 | 0.5838 | 0.3350 | 0.0100 | 0.0168 | 0.0182 | 0.0150 | 1.19 |
| F a | 0.2377 | 0.0063 | 0.9241 | 0.0152 | 0.0356 | 0.0392 | 0.0300 | 2.37 |
| F a | 0.0814 | 0.0825 | 0.3343 | 0.0091 | 0.0146 | 0.0177 | 0.0138 | 1.09 |
| F a | 0.1431 | 0.9135 | 0.1935 | 0.0069 | 0.0301 | 0.0314 | 0.0228 | 1.80 |
| F a | 0.6433 | 0.3972 | 0.1921 | 0.0074 | 0.0168 | 0.0179 | 0.0140 | 1.11 |
| F a | 0.6444 | 0.9037 | 0.1967 | 0.0072 | 0.0178 | 0.0203 | 0.0151 | 1.19 |
| F a | 0.1431 | 0.3866 | 0.1998 | 0.0068 | 0.0283 | 0.0320 | 0.0224 | 1.77 |
| F a | 0.8969 | 0.1542 | 0.1889 | 0.0075 | 0.0171 | 0.0192 | 0.0146 | 1.15 |
| F a | 0.3909 | 0.1487 | 0.1969 | 0.0071 | 0.0172 | 0.0203 | 0.0149 | 1.17 |
| F a | 0.8744 | 0.6353 | 0.2220 | 0.0072 | 0.0226 | 0.0282 | 0.0193 | 1.53 |
| F a | 0.4065 | 0.6590 | 0.1797 | 0.0082 | 0.0278 | 0.0285 | 0.0215 | 1.70 |
| F a | 0.9748 | 0.9758 | 0.6126 | 0.0114 | 0.0227 | 0.0257 | 0.0199 | 1.57 |
| F a | 0.7390 | 0.7267 | 0.0507 | 0.0133 | 0.0183 | 0.0268 | 0.0195 | 1.54 |
| F a | 0.9455 | 0.6391 | 0.7515 | 0.0144 | 0.0204 | 0.0781 | 0.0376 | 2.97 |
| F a | 0.2187 | 0.2211 | 0.0485 | 0.0112 | 0.0222 | 0.0281 | 0.0205 | 1.62 |
| F a | 0.2281 | 0.5436 | 0.9252 | 0.0176 | 0.0268 | 0.0529 | 0.0324 | 2.56 |
| F a | 0.4958 | 0.4617 | 0.6134 | 0.0113 | 0.0228 | 0.0230 | 0.0190 | 1.50 |
| F a | 0.7507 | 0.5269 | 0.9140 | 0.0159 | 0.0193 | 0.0311 | 0.0221 | 1.74 |
| F a | 0.5528 | 0.0398 | 0.7901 | 0.0198 | 0.0308 | 0.0556 | 0.0354 | 2.79 |
| F a | 0.1604 | 0.3779 | 0.7463 | 0.0149 | 0.0241 | 0.0568 | 0.0319 | 2.52 |
| F a | 0.4930 | 0.7707 | 0.9355 | 0.0140 | 0.0176 | 0.0284 | 0.0200 | 1.58 |
| F a | 0.0184 | 0.2836 | 0.9165 | 0.0140 | 0.0152 | 0.0259 | 0.0184 | 1.45 |
| F a | 0.6055 | 0.7161 | 0.7749 | 0.0143 | 0.0301 | 0.0505 | 0.0316 | 2.50 |
| F a | 0.5899 | 0.0892 | 0.3339 | 0.0088 | 0.0147 | 0.0149 | 0.0128 | 1.01 |
| F a | 0.9473 | 0.4441 | 0.6211 | 0.0115 | 0.0261 | 0.0296 | 0.0224 | 1.77 |
| F a | 0.1158 | 0.6002 | 0.3146 | 0.0133 | 0.0158 | 0.0169 | 0.0153 | 1.21 |
| F a | 0.4659 | 0.9589 | 0.6133 | 0.0111 | 0.0169 | 0.0185 | 0.0155 | 1.23 |
| F a | 0.5291 | 0.2685 | 0.4732 | 0.0073 | 0.0146 | 0.0175 | 0.0131 | 1.04 |
| F a | 0.0315 | 0.7740 | 0.4741 | 0.0078 | 0.0146 | 0.0205 | 0.0143 | 1.13 |
| F a | 0.0332 | 0.2770 | 0.4667 | 0.0075 | 0.0156 | 0.0204 | 0.0145 | 1.15 |
| F a | 0.5299 | 0.7795 | 0.4708 | 0.0073 | 0.0144 | 0.0180 | 0.0132 | 1.04 |
| F a | 0.2802 | 0.0253 | 0.4702 | 0.0069 | 0.0145 | 0.0183 | 0.0133 | 1.05 |
| F a | 0.7790 | 0.0229 | 0.4737 | 0.0072 | 0.0136 | 0.0160 | 0.0122 | 0.97 |
| F a | 0.2709 | 0.5199 | 0.4812 | 0.0073 | 0.0175 | 0.0218 | 0.0155 | 1.23 |
| F a | 0.7911 | 0.5321 | 0.4591 | 0.0071 | 0.0162 | 0.0203 | 0.0145 | 1.15 |
| Mg a | 0.0296 | 0.0244 | 0.4755 | 0.0071 | 0.0079 | 0.0098 | 0.0083 | 0.65 |
| Mg a | 0.6413 | 0.1494 | 0.1947 | 0.0072 | 0.0076 | 0.0090 | 0.0079 | 0.62 |
| Mg a | 0.1449 | 0.1516 | 0.1936 | 0.0063 | 0.0073 | 0.0097 | 0.0078 | 0.61 |
| Mg a | 0.5271 | 0.0223 | 0.4750 | 0.0070 | 0.0072 | 0.0093 | 0.0078 | 0.62 |
| K a | 0.4704 | 0.9788 | 0.0474 | 0.0136 | 0.0191 | 0.0230 | 0.0186 | 1.47 |
| K a | 0.9252 | 0.4469 | 0.0470 | 0.0140 | 0.0155 | 0.0186 | 0.0160 | 1.27 |
| K a | 0.4738 | 0.4558 | 0.0490 | 0.0150 | 0.0165 | 0.0223 | 0.0179 | 1.42 |
| K a | 0.8303 | 0.3275 | 0.3376 | 0.0134 | 0.0139 | 0.0144 | 0.0139 | 1.09 |
| K a | 0.7105 | 0.1970 | 0.6157 | 0.0151 | 0.0187 | 0.0203 | 0.0180 | 1.42 |
| K a | 0.2302 | 0.7090 | 0.6159 | 0.0145 | 0.0199 | 0.0320 | 0.0221 | 1.75 |
| K a | 0.7272 | 0.7160 | 0.6036 | 0.0134 | 0.0166 | 0.0196 | 0.0165 | 1.30 |
| K a | 0.9347 | 0.9945 | 0.0439 | 0.0137 | 0.0155 | 0.0237 | 0.0176 | 1.39 |
| K a | 0.3386 | 0.3358 | 0.3348 | 0.0124 | 0.0136 | 0.0151 | 0.0137 | 1.08 |
| K a | 0.8335 | 0.8436 | 0.3364 | 0.0136 | 0.0138 | 0.0142 | 0.0139 | 1.10 |
| K a | 0.3372 | 0.8373 | 0.3356 | 0.0122 | 0.0134 | 0.0154 | 0.0137 | 1.08 |
| K a | 0.2296 | 0.2077 | 0.6095 | 0.0141 | 0.0197 | 0.0229 | 0.0189 | 1.49 |
| Zn a | 0.6475 | 0.6534 | 0.1914 | 0.0069 | 0.0074 | 0.0106 | 0.0083 | 0.66 |
| Zn a | 0.5297 | 0.5221 | 0.4765 | 0.0073 | 0.0075 | 0.0100 | 0.0082 | 0.65 |
| Zn a | 0.0293 | 0.5227 | 0.4730 | 0.0062 | 0.0069 | 0.0164 | 0.0098 | 0.78 |
| Sn a | 0.3557 | 0.8550 | 0.8236 | 0.0153 | 0.0169 | 0.0229 | 0.0184 | 1.45 |
| Sn a | 0.1446 | 0.6640 | 0.1620 | 0.0074 | 0.0075 | 0.0113 | 0.0087 | 0.69 |
| Sn a | 0.7710 | 0.7873 | 0.8515 | 0.0145 | 0.0234 | 0.0266 | 0.0215 | 1.70 |
| Sn a | 0.2877 | 0.3129 | 0.8841 | 0.0116 | 0.0167 | 0.0192 | 0.0158 | 1.25 |
| Sn a | 0.8910 | 0.3773 | 0.7868 | 0.0135 | 0.0187 | 0.0202 | 0.0175 | 1.38 |

| T (K) | Mean U of F | Mean U of Mg | Mean U of K | Mean U of Zn | Mean U of Sn |
| --- | --- | --- | --- | --- | --- |
| 0 | 0.0049 | 0.0025 | 0.0036 | 0.0018 | 0.0019 |
| 100 | 0.0080 | 0.0037 | 0.0064 | 0.0034 | 0.0057 |
| 200 | 0.0135 | 0.0057 | 0.0114 | 0.0060 | 0.0110 |
| 300 | 0.0195 | 0.0080 | 0.0167 | 0.0088 | 0.0164 |
| 400 | 0.0256 | 0.0103 | 0.0221 | 0.0116 | 0.0218 |
| 600 | 0.0380 | 0.0151 | 0.0330 | 0.0173 | 0.0326 |
| 900 | 0.0566 | 0.0225 | 0.0493 | 0.0258 | 0.0489 |

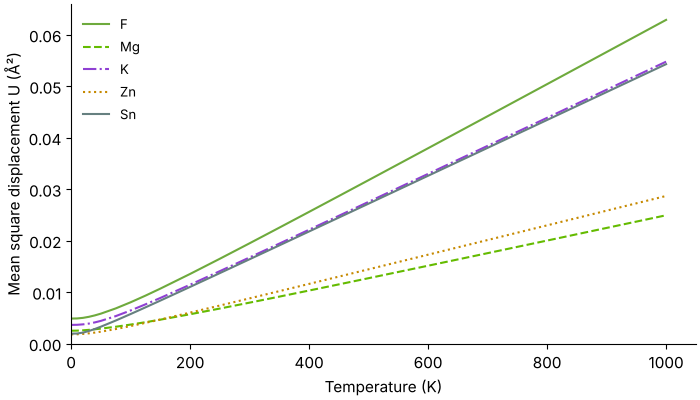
The harmonic mean square displacement along one direction in ordering F3-6, averaged over directions and over each element's atoms. What remains at 0 K is zero-point motion.

#### The strongest X-ray line, worked through

For 2 0 4, d = 2.9940 Å, so 2θ = 29.82° and sin θ/λ = 0.1670 per Å. Each element's sum is over its atoms in the calculated cell of 60, and holds their phases and thermal factors.

| Element | f (electrons) | Sum, real part | Imaginary part |
| --- | --- | --- | --- |
| F | 7.28 | −7.814 | 2.874 |
| Mg | 9.21 | 3.707 | 0.240 |
| K | 14.73 | 9.940 | −0.056 |
| Zn | 25.48 | 2.801 | −0.145 |
| Sn | 42.27 | 4.369 | −0.435 |

Adding f times each sum gives |F| = 379.7 electrons. The line's strength is |F|² times the number of equivalent reflections, 2, times the Lorentz and polarisation factor (1 + cos²2θ)/(sin²θ·cos θ) = 27.4. Neutrons have the same form without the factor 1 + cos²2θ.

#### Lines

From 2θ = 3.1° to 70°, 378 distinct reflections reach 1% of the strongest for X-rays or for neutrons. These are the 150 strongest. Reflections that overlap are listed apart.

| h k l | d (Å) | 2θ (°) | Equivalents | X-ray F (electrons) | X-ray strength (strongest = 100) | Neutron F (fm) | Neutron strength (strongest = 100) |
| --- | --- | --- | --- | --- | --- | --- | --- |
| 0 0 1 | 14.2175 | 6.21 | 2 | 24.1 | 10.0 | 41.0 | 100.0 |
| 0 1 0 | 7.8821 | 11.22 | 2 | 94.2 | 46.4 | 7.3 | 1.0 |
| 0 1 1 | 7.7651 | 11.39 | 2 | 37.5 | 7.1 | 15.3 | 4.2 |
| 0 0 2 | 7.1088 | 12.44 | 2 | 59.9 | 15.2 | 9.2 | 1.3 |
| 0 1 2 | 6.0894 | 14.53 | 2 | 36.3 | 4.1 | 12.4 | 1.7 |
| 1 0 2 | 5.9881 | 14.78 | 2 | 40.9 | 5.0 | 7.8 | 0.6 |
| 1 1 1 | 5.7349 | 15.44 | 2 | 100.5 | 27.6 | 37.7 | 13.9 |
| 1 1 0 | 5.4318 | 16.31 | 2 | 114.2 | 31.9 | 40.5 | 14.4 |
| −1 1 1 | 5.3550 | 16.54 | 2 | 51.3 | 6.2 | 19.1 | 3.1 |
| 1 1 2 | 5.2121 | 17.00 | 2 | 80.3 | 14.5 | 29.9 | 7.2 |
| 0 0 3 | 4.7392 | 18.71 | 2 | 207.0 | 78.9 | 63.0 | 26.6 |
| 0 1 −2 | 4.7245 | 18.77 | 2 | 48.7 | 4.3 | 12.9 | 1.1 |
| 0 1 3 | 4.6007 | 19.28 | 2 | 80.4 | 11.2 | 10.0 | 0.6 |
| 1 1 −1 | 4.5992 | 19.28 | 2 | 140.4 | 34.1 | 27.6 | 4.8 |
| 1 0 3 | 4.5339 | 19.56 | 2 | 46.2 | 3.6 | 20.1 | 2.5 |
| −1 1 2 | 4.5068 | 19.68 | 2 | 104.2 | 18.0 | 18.8 | 2.1 |
| 1 −1 2 | 4.4213 | 20.07 | 2 | 62.4 | 6.2 | 6.3 | 0.2 |
| 0 2 1 | 4.0685 | 21.83 | 2 | 216.6 | 62.8 | 74.2 | 27.3 |
| 2 0 1 | 4.0419 | 21.97 | 2 | 211.3 | 58.9 | 73.8 | 26.6 |
| 2 0 0 | 3.9462 | 22.51 | 2 | 60.4 | 4.6 | 30.7 | 4.4 |
| 0 2 0 | 3.9411 | 22.54 | 2 | 68.0 | 5.8 | 23.7 | 2.6 |
| 0 2 2 | 3.8825 | 22.89 | 2 | 79.0 | 7.6 | 16.0 | 1.2 |
| 2 0 2 | 3.8321 | 23.19 | 2 | 88.6 | 9.3 | 6.2 | 0.2 |
| 1 1 −2 | 3.7648 | 23.61 | 2 | 128.8 | 18.8 | 13.7 | 0.8 |
| 1 0 −3 | 3.7137 | 23.94 | 2 | 69.0 | 5.2 | 11.8 | 0.6 |
| −1 1 3 | 3.6889 | 24.11 | 2 | 113.4 | 14.0 | 14.4 | 0.8 |
| 0 1 −3 | 3.6762 | 24.19 | 2 | 118.0 | 15.0 | 8.7 | 0.3 |
| 2 1 1 | 3.6194 | 24.58 | 2 | 114.6 | 13.7 | 3.7 | 0.1 |
| 1 −1 3 | 3.6185 | 24.58 | 2 | 99.1 | 10.2 | 10.2 | 0.4 |
| 2 −1 0 | 3.6078 | 24.66 | 2 | 76.2 | 6.0 | 13.0 | 0.7 |
| 2 0 −1 | 3.6010 | 24.70 | 2 | 116.1 | 13.9 | 10.5 | 0.4 |
| 0 1 4 | 3.5940 | 24.75 | 2 | 106.4 | 11.7 | 11.0 | 0.5 |
| 0 2 −1 | 3.5749 | 24.89 | 2 | 131.1 | 17.5 | 6.7 | 0.2 |
| 2 −1 1 | 3.5742 | 24.89 | 2 | 66.3 | 4.5 | 7.3 | 0.2 |
| 0 0 4 | 3.5544 | 25.03 | 2 | 68.1 | 4.7 | 40.2 | 6.1 |
| 1 0 4 | 3.5511 | 25.06 | 2 | 107.1 | 11.5 | 29.5 | 3.3 |
| 0 2 3 | 3.4888 | 25.51 | 2 | 112.8 | 12.3 | 7.7 | 0.2 |
| 2 0 3 | 3.4324 | 25.94 | 2 | 102.1 | 9.7 | 4.5 | 0.1 |
| 2 0 −2 | 3.1636 | 28.18 | 2 | 243.4 | 46.3 | 28.8 | 2.5 |
| 0 2 −2 | 3.1311 | 28.48 | 2 | 304.7 | 71.0 | 41.8 | 5.2 |
| 1 1 −3 | 3.1050 | 28.73 | 2 | 92.8 | 6.5 | 4.4 | 0.1 |
| −1 1 4 | 3.0480 | 29.28 | 2 | 71.6 | 3.7 | 6.0 | 0.1 |
| 0 2 4 | 3.0447 | 29.31 | 2 | 337.9 | 82.2 | 36.0 | 3.6 |
| 2 0 4 | 2.9940 | 29.82 | 2 | 379.7 | 100.0 | 57.0 | 8.9 |
| 2 1 4 | 2.9708 | 30.06 | 2 | 110.8 | 8.4 | 17.2 | 0.8 |
| 1 0 5 | 2.8886 | 30.93 | 2 | 105.2 | 7.1 | 22.3 | 1.3 |
| 2 2 2 | 2.8674 | 31.17 | 2 | 348.2 | 76.5 | 45.6 | 5.2 |
| 2 −2 0 | 2.8674 | 31.17 | 2 | 397.1 | 99.4 | 51.8 | 6.7 |
| 0 0 5 | 2.8435 | 31.44 | 2 | 127.5 | 10.1 | 35.9 | 3.2 |
| 2 −2 1 | 2.8002 | 31.93 | 2 | 85.7 | 4.4 | 16.2 | 0.6 |
| 2 1 −2 | 2.7906 | 32.05 | 2 | 95.2 | 5.4 | 6.4 | 0.1 |
| 2 2 3 | 2.7790 | 32.18 | 2 | 102.4 | 6.2 | 12.2 | 0.4 |
| −2 1 3 | 2.7541 | 32.48 | 2 | 123.8 | 8.8 | 19.0 | 0.8 |
| 2 0 −3 | 2.7461 | 32.58 | 2 | 194.3 | 21.6 | 38.1 | 3.4 |
| 0 2 −3 | 2.7151 | 32.96 | 2 | 119.6 | 8.0 | 8.1 | 0.1 |
| 0 3 1 | 2.7073 | 33.06 | 2 | 116.7 | 7.6 | 18.3 | 0.8 |
| 2 −1 4 | 2.6538 | 33.75 | 2 | 79.0 | 3.3 | 13.2 | 0.4 |
| 1 1 −4 | 2.6101 | 34.33 | 2 | 96.8 | 4.8 | 30.7 | 2.0 |
| −1 1 5 | 2.5677 | 34.92 | 2 | 97.2 | 4.7 | 11.1 | 0.2 |
| 1 3 1 | 2.5504 | 35.16 | 2 | 96.3 | 4.5 | 22.2 | 1.0 |
| 3 1 1 | 2.5452 | 35.23 | 2 | 98.1 | 4.6 | 6.9 | 0.1 |
| 1 −1 5 | 2.5279 | 35.48 | 2 | 120.9 | 7.0 | 27.5 | 1.5 |
| 1 1 6 | 2.4893 | 36.05 | 2 | 126.0 | 7.3 | 46.8 | 4.2 |
| −2 2 3 | 2.4749 | 36.27 | 2 | 41.8 | 0.8 | 52.2 | 5.2 |
| 3 1 0 | 2.4558 | 36.56 | 2 | 167.7 | 12.5 | 37.5 | 2.6 |
| 1 3 0 | 2.4533 | 36.60 | 2 | 150.5 | 10.1 | 35.5 | 2.3 |
| −3 1 1 | 2.4414 | 36.78 | 2 | 153.7 | 10.4 | 44.2 | 3.6 |
| 2 −2 3 | 2.4323 | 36.93 | 2 | 39.2 | 0.7 | 105.6 | 20.5 |
| 1 −3 1 | 2.4251 | 37.04 | 2 | 94.3 | 3.9 | 23.9 | 1.0 |
| 2 2 5 | 2.3911 | 37.59 | 2 | 67.3 | 1.9 | 128.3 | 29.2 |
| 0 0 6 | 2.3696 | 37.94 | 2 | 165.1 | 11.2 | 50.4 | 4.4 |
| 1 2 6 | 2.3271 | 38.66 | 2 | 95.0 | 3.6 | 17.8 | 0.5 |
| 3 1 −1 | 2.3116 | 38.93 | 2 | 111.5 | 4.8 | 12.0 | 0.2 |
| 1 3 −1 | 2.3036 | 39.07 | 2 | 134.2 | 6.9 | 23.2 | 0.9 |
| 2 2 −2 | 2.2996 | 39.14 | 2 | 221.1 | 18.7 | 167.5 | 46.3 |
| −3 1 2 | 2.2936 | 39.25 | 2 | 124.5 | 5.9 | 21.3 | 0.7 |
| 0 3 −2 | 2.2858 | 39.39 | 2 | 96.1 | 3.5 | 18.2 | 0.5 |
| −2 2 4 | 2.2534 | 39.98 | 2 | 267.2 | 26.1 | 173.8 | 48.0 |
| 1 1 −5 | 2.2375 | 40.27 | 2 | 142.4 | 7.3 | 31.8 | 1.6 |
| 2 −2 4 | 2.2106 | 40.79 | 2 | 251.1 | 22.1 | 137.4 | 29.0 |
| −1 1 6 | 2.2053 | 40.89 | 2 | 157.5 | 8.6 | 43.3 | 2.9 |
| 1 −1 6 | 2.1750 | 41.48 | 2 | 149.0 | 7.5 | 34.7 | 1.8 |
| 2 2 6 | 2.1696 | 41.59 | 2 | 218.7 | 16.0 | 112.2 | 18.6 |
| 1 1 7 | 2.1454 | 42.08 | 2 | 131.7 | 5.7 | 37.4 | 2.0 |
| 0 1 −6 | 2.1275 | 42.46 | 2 | 136.6 | 6.0 | 42.8 | 2.6 |
| −3 1 3 | 2.1210 | 42.59 | 2 | 129.5 | 5.3 | 39.7 | 2.2 |
| 0 1 7 | 2.0975 | 43.09 | 2 | 151.7 | 7.1 | 36.4 | 1.8 |
| 0 2 −5 | 2.0733 | 43.62 | 2 | 105.6 | 3.4 | 32.9 | 1.5 |
| 2 3 5 | 2.0560 | 44.01 | 2 | 130.7 | 5.0 | 28.1 | 1.1 |
| 0 4 2 | 2.0342 | 44.50 | 2 | 549.2 | 86.8 | 264.3 | 91.9 |
| 0 0 7 | 2.0311 | 44.58 | 2 | 391.2 | 43.9 | 235.6 | 72.8 |
| 0 2 7 | 2.0229 | 44.77 | 2 | 146.1 | 6.1 | 46.5 | 2.8 |
| 0 4 1 | 2.0218 | 44.79 | 2 | 118.9 | 4.0 | 101.7 | 13.4 |
| 4 0 2 | 2.0210 | 44.81 | 2 | 474.2 | 63.7 | 233.9 | 71.1 |
| 2 3 −1 | 2.0169 | 44.90 | 2 | 118.6 | 4.0 | 23.5 | 0.7 |
| 4 0 1 | 2.0166 | 44.91 | 2 | 234.0 | 15.4 | 149.8 | 29.1 |
| 2 −2 5 | 1.9995 | 45.32 | 2 | 115.6 | 3.7 | 35.4 | 1.6 |
| 2 0 7 | 1.9962 | 45.40 | 2 | 155.3 | 6.6 | 54.4 | 3.8 |
| 3 1 −3 | 1.9630 | 46.21 | 2 | 130.7 | 4.5 | 25.2 | 0.8 |
| 2 2 7 | 1.9616 | 46.24 | 2 | 122.7 | 4.0 | 42.8 | 2.3 |
| −3 1 4 | 1.9448 | 46.67 | 2 | 157.9 | 6.4 | 47.5 | 2.7 |
| 2 1 −5 | 1.9261 | 47.15 | 2 | 131.0 | 4.3 | 27.7 | 0.9 |
| 1 −3 4 | 1.9159 | 47.41 | 2 | 156.9 | 6.1 | 50.6 | 3.0 |
| −2 1 6 | 1.9038 | 47.73 | 2 | 141.6 | 4.9 | 27.5 | 0.9 |
| 0 4 −1 | 1.8888 | 48.14 | 2 | 125.4 | 3.8 | 48.4 | 2.7 |
| 3 3 1 | 1.8742 | 48.54 | 2 | 171.0 | 6.9 | 69.4 | 5.5 |
| 2 0 −6 | 1.8568 | 49.02 | 2 | 82.9 | 1.6 | 60.7 | 4.1 |
| −3 3 2 | 1.8552 | 49.07 | 2 | 120.4 | 3.3 | 44.8 | 2.2 |
| 0 4 5 | 1.8504 | 49.20 | 2 | 153.8 | 5.4 | 61.1 | 4.1 |
| 2 −1 7 | 1.8419 | 49.44 | 2 | 123.4 | 3.4 | 24.2 | 0.6 |
| 4 0 5 | 1.8227 | 50.00 | 2 | 167.2 | 6.2 | 79.7 | 6.8 |
| 4 1 5 | 1.8203 | 50.07 | 2 | 126.4 | 3.5 | 28.6 | 0.9 |
| 2 4 3 | 1.8171 | 50.16 | 2 | 136.9 | 4.1 | 71.4 | 5.5 |
| −2 4 1 | 1.8171 | 50.17 | 2 | 191.5 | 8.0 | 87.4 | 8.2 |
| 4 2 3 | 1.8100 | 50.38 | 2 | 128.8 | 3.6 | 73.1 | 5.7 |
| 4 −2 1 | 1.8099 | 50.38 | 2 | 168.9 | 6.2 | 78.7 | 6.6 |
| 2 −2 6 | 1.8092 | 50.40 | 2 | 174.7 | 6.6 | 45.0 | 2.2 |
| 4 0 −2 | 1.8005 | 50.66 | 2 | 65.2 | 0.9 | 63.4 | 4.2 |
| 3 1 −4 | 1.7945 | 50.84 | 2 | 141.6 | 4.3 | 42.7 | 1.9 |
| 1 3 −4 | 1.7826 | 51.21 | 2 | 156.9 | 5.2 | 50.5 | 2.6 |
| 0 0 8 | 1.7772 | 51.37 | 2 | 129.1 | 3.5 | 92.6 | 8.9 |
| 2 2 8 | 1.7755 | 51.42 | 2 | 217.5 | 9.8 | 60.5 | 3.8 |
| 1 −3 5 | 1.7505 | 52.21 | 2 | 139.4 | 3.9 | 32.2 | 1.0 |
| 0 3 −5 | 1.7267 | 52.99 | 2 | 133.3 | 3.4 | 40.4 | 1.6 |
| −4 2 2 | 1.7123 | 53.47 | 2 | 157.0 | 4.7 | 26.8 | 0.7 |
| 2 2 −5 | 1.7060 | 53.68 | 2 | 235.6 | 10.4 | 60.4 | 3.5 |
| 2 −4 2 | 1.6967 | 54.00 | 2 | 265.4 | 13.1 | 51.8 | 2.6 |
| −2 4 4 | 1.6965 | 54.01 | 2 | 244.0 | 11.0 | 41.5 | 1.6 |
| −2 2 7 | 1.6730 | 54.83 | 2 | 189.9 | 6.5 | 46.1 | 2.0 |
| 4 −2 4 | 1.6702 | 54.93 | 2 | 287.8 | 14.8 | 47.5 | 2.1 |
| 2 4 6 | 1.6688 | 54.98 | 2 | 276.2 | 13.6 | 57.2 | 3.0 |
| 4 2 6 | 1.6567 | 55.42 | 2 | 256.2 | 11.5 | 39.4 | 1.4 |
| 4 2 −1 | 1.6553 | 55.47 | 2 | 209.3 | 7.6 | 34.9 | 1.1 |
| 2 4 −1 | 1.6520 | 55.59 | 2 | 192.7 | 6.4 | 38.9 | 1.4 |
| −4 2 3 | 1.6378 | 56.11 | 2 | 167.4 | 4.8 | 33.0 | 1.0 |
| 0 4 8 | 1.5224 | 60.79 | 2 | 195.1 | 5.4 | 82.5 | 5.4 |
| 4 0 8 | 1.4970 | 61.94 | 2 | 258.2 | 9.1 | 118.9 | 10.9 |
| 4 0 −5 | 1.4743 | 63.00 | 2 | 295.6 | 11.5 | 160.7 | 19.4 |
| 0 4 −5 | 1.4581 | 63.78 | 2 | 304.3 | 11.8 | 194.4 | 27.8 |
| 4 4 3 | 1.4350 | 64.93 | 2 | 253.5 | 7.9 | 186.1 | 24.9 |
| 4 4 4 | 1.4337 | 65.00 | 2 | 267.3 | 8.8 | 166.8 | 19.9 |
| 4 −4 0 | 1.4337 | 65.00 | 2 | 404.8 | 20.1 | 236.5 | 40.1 |
| −4 4 1 | 1.4293 | 65.22 | 2 | 101.6 | 1.3 | 105.3 | 7.9 |
| 0 4 9 | 1.4174 | 65.84 | 2 | 253.4 | 7.7 | 212.0 | 31.7 |
| 4 0 9 | 1.3943 | 67.07 | 2 | 205.3 | 4.8 | 204.1 | 28.6 |
| 4 0 −6 | 1.3731 | 68.25 | 2 | 161.5 | 2.9 | 157.6 | 16.6 |
| 4 −4 3 | 1.3649 | 68.72 | 2 | 152.4 | 2.5 | 77.2 | 4.0 |
| 4 4 0 | 1.3579 | 69.12 | 2 | 97.7 | 1.0 | 75.6 | 3.8 |
| 0 4 −6 | 1.3575 | 69.14 | 2 | 117.7 | 1.5 | 127.1 | 10.6 |
| 4 4 7 | 1.3502 | 69.57 | 2 | 102.9 | 1.1 | 73.1 | 3.5 |

### Ordering F3-1

DFT's static cell, in P1, has a = 8.033, b = 8.097 and c = 14.873 Å, with α = 75.6°, β = 77.3° and γ = 89.9°. The thermal strain comes from the learned potential's phonons in twelve strained cells. To first order it is the elastic compliance times Σ E·γ/V, where E is a mode's energy with its zero-point part, γ its Grüneisen tensor and V the volume. At 300 K that gives 0.90%, 0.49% and 1.32% along a, b and c. The cell then has a = 8.106, b = 8.136 and c = 15.069 Å, with α = 75.8°, β = 77.4° and γ = 89.9°, which is 2.9% larger in volume. The fractional coordinates are left as DFT's.

#### Thermal motion

An atom of mass m has U = Σ E·e·e*/(m·ω²), averaged over the mesh's wave vectors and summed over the branches, where E is a mode's energy with its zero-point part and e the atom's part of its eigenvector. These come from the learned potential's harmonic phonons, on a mesh of 8×8×4. A finite mesh misses a little of the longest waves' motion. At 300 K the distinct sites have the following, in Å², with B = 8π²U for the mean.

| Element and Wyckoff letter | x | y | z | Least U | Middle | Greatest | Mean U | B |
| --- | --- | --- | --- | --- | --- | --- | --- | --- |
| F a | 0.6880 | 0.2044 | 0.0575 | 0.0105 | 0.0140 | 0.0144 | 0.0130 | 1.02 |
| F a | 0.5661 | 0.5855 | 0.3328 | 0.0097 | 0.0162 | 0.0182 | 0.0147 | 1.16 |
| F a | 0.2387 | 0.0074 | 0.9244 | 0.0154 | 0.0359 | 0.0399 | 0.0304 | 2.40 |
| F a | 0.0815 | 0.0829 | 0.3332 | 0.0096 | 0.0155 | 0.0196 | 0.0149 | 1.18 |
| F a | 0.1444 | 0.9146 | 0.1932 | 0.0069 | 0.0300 | 0.0333 | 0.0234 | 1.85 |
| F a | 0.6440 | 0.4017 | 0.1927 | 0.0076 | 0.0158 | 0.0166 | 0.0133 | 1.05 |
| F a | 0.6444 | 0.9001 | 0.1968 | 0.0073 | 0.0169 | 0.0182 | 0.0141 | 1.12 |
| F a | 0.1435 | 0.3868 | 0.1996 | 0.0068 | 0.0279 | 0.0336 | 0.0227 | 1.80 |
| F a | 0.8978 | 0.1548 | 0.1884 | 0.0075 | 0.0175 | 0.0187 | 0.0146 | 1.15 |
| F a | 0.3919 | 0.1496 | 0.1970 | 0.0071 | 0.0174 | 0.0199 | 0.0148 | 1.17 |
| F a | 0.8741 | 0.6396 | 0.2155 | 0.0068 | 0.0221 | 0.0281 | 0.0190 | 1.50 |
| F a | 0.4099 | 0.6577 | 0.1831 | 0.0076 | 0.0246 | 0.0265 | 0.0196 | 1.55 |
| F a | 0.9725 | 0.9765 | 0.6163 | 0.0119 | 0.0252 | 0.0290 | 0.0220 | 1.74 |
| F a | 0.7325 | 0.7243 | 0.0540 | 0.0128 | 0.0174 | 0.0250 | 0.0184 | 1.45 |
| F a | 0.9465 | 0.6382 | 0.7526 | 0.0146 | 0.0206 | 0.0816 | 0.0389 | 3.07 |
| F a | 0.2211 | 0.2222 | 0.0482 | 0.0111 | 0.0231 | 0.0303 | 0.0215 | 1.70 |
| F a | 0.2276 | 0.5448 | 0.9256 | 0.0178 | 0.0268 | 0.0554 | 0.0333 | 2.63 |
| F a | 0.4938 | 0.4619 | 0.6119 | 0.0112 | 0.0218 | 0.0223 | 0.0185 | 1.46 |
| F a | 0.7477 | 0.5246 | 0.9141 | 0.0164 | 0.0192 | 0.0323 | 0.0226 | 1.79 |
| F a | 0.5535 | 0.0433 | 0.7905 | 0.0197 | 0.0313 | 0.0566 | 0.0359 | 2.83 |
| F a | 0.1607 | 0.3773 | 0.7461 | 0.0149 | 0.0244 | 0.0573 | 0.0322 | 2.54 |
| F a | 0.4935 | 0.7709 | 0.9355 | 0.0141 | 0.0176 | 0.0287 | 0.0201 | 1.59 |
| F a | 0.0197 | 0.2835 | 0.9172 | 0.0142 | 0.0153 | 0.0261 | 0.0185 | 1.46 |
| F a | 0.6089 | 0.7220 | 0.7737 | 0.0145 | 0.0310 | 0.0506 | 0.0320 | 2.53 |
| F a | 0.5910 | 0.0894 | 0.3335 | 0.0089 | 0.0148 | 0.0156 | 0.0131 | 1.03 |
| F a | 0.9462 | 0.4433 | 0.6221 | 0.0117 | 0.0272 | 0.0306 | 0.0232 | 1.83 |
| F a | 0.1122 | 0.6013 | 0.3139 | 0.0137 | 0.0155 | 0.0177 | 0.0156 | 1.23 |
| F a | 0.4649 | 0.9591 | 0.6133 | 0.0113 | 0.0173 | 0.0186 | 0.0157 | 1.24 |
| F a | 0.5292 | 0.2692 | 0.4721 | 0.0073 | 0.0150 | 0.0174 | 0.0132 | 1.05 |
| F a | 0.0309 | 0.7692 | 0.4751 | 0.0076 | 0.0162 | 0.0236 | 0.0158 | 1.25 |
| F a | 0.0334 | 0.2820 | 0.4664 | 0.0074 | 0.0175 | 0.0231 | 0.0160 | 1.26 |
| F a | 0.5300 | 0.7797 | 0.4702 | 0.0073 | 0.0147 | 0.0180 | 0.0133 | 1.05 |
| F a | 0.2838 | 0.0251 | 0.4700 | 0.0069 | 0.0157 | 0.0201 | 0.0143 | 1.13 |
| F a | 0.7745 | 0.0227 | 0.4742 | 0.0072 | 0.0149 | 0.0173 | 0.0131 | 1.04 |
| F a | 0.2720 | 0.5212 | 0.4793 | 0.0073 | 0.0178 | 0.0222 | 0.0158 | 1.25 |
| F a | 0.7904 | 0.5319 | 0.4592 | 0.0071 | 0.0167 | 0.0205 | 0.0148 | 1.17 |
| Mg a | 0.6422 | 0.1497 | 0.1948 | 0.0074 | 0.0077 | 0.0089 | 0.0080 | 0.63 |
| Mg a | 0.6465 | 0.6533 | 0.1928 | 0.0067 | 0.0077 | 0.0104 | 0.0083 | 0.65 |
| Mg a | 0.1463 | 0.1527 | 0.1925 | 0.0063 | 0.0074 | 0.0099 | 0.0078 | 0.62 |
| Mg a | 0.5273 | 0.0224 | 0.4748 | 0.0068 | 0.0072 | 0.0095 | 0.0078 | 0.62 |
| K a | 0.4731 | 0.9788 | 0.0473 | 0.0137 | 0.0188 | 0.0227 | 0.0184 | 1.45 |
| K a | 0.9246 | 0.4491 | 0.0471 | 0.0138 | 0.0158 | 0.0187 | 0.0161 | 1.27 |
| K a | 0.4742 | 0.4567 | 0.0498 | 0.0149 | 0.0165 | 0.0226 | 0.0180 | 1.42 |
| K a | 0.8327 | 0.3292 | 0.3367 | 0.0136 | 0.0139 | 0.0142 | 0.0139 | 1.10 |
| K a | 0.7087 | 0.1984 | 0.6153 | 0.0153 | 0.0188 | 0.0201 | 0.0181 | 1.43 |
| K a | 0.2315 | 0.7072 | 0.6159 | 0.0144 | 0.0201 | 0.0319 | 0.0221 | 1.75 |
| K a | 0.7253 | 0.7146 | 0.6035 | 0.0136 | 0.0167 | 0.0199 | 0.0167 | 1.32 |
| K a | 0.9342 | 0.9927 | 0.0447 | 0.0137 | 0.0155 | 0.0239 | 0.0177 | 1.40 |
| K a | 0.3379 | 0.3357 | 0.3351 | 0.0128 | 0.0138 | 0.0149 | 0.0138 | 1.09 |
| K a | 0.8353 | 0.8432 | 0.3358 | 0.0136 | 0.0140 | 0.0141 | 0.0139 | 1.10 |
| K a | 0.3363 | 0.8381 | 0.3358 | 0.0125 | 0.0136 | 0.0153 | 0.0138 | 1.09 |
| K a | 0.2309 | 0.2097 | 0.6088 | 0.0142 | 0.0198 | 0.0232 | 0.0191 | 1.51 |
| Zn a | 0.0281 | 0.0237 | 0.4776 | 0.0068 | 0.0076 | 0.0102 | 0.0082 | 0.65 |
| Zn a | 0.5305 | 0.5230 | 0.4745 | 0.0072 | 0.0074 | 0.0098 | 0.0082 | 0.64 |
| Zn a | 0.0283 | 0.5228 | 0.4742 | 0.0063 | 0.0066 | 0.0177 | 0.0102 | 0.81 |
| Sn a | 0.3575 | 0.8573 | 0.8235 | 0.0152 | 0.0173 | 0.0227 | 0.0184 | 1.45 |
| Sn a | 0.1481 | 0.6650 | 0.1619 | 0.0074 | 0.0074 | 0.0111 | 0.0086 | 0.68 |
| Sn a | 0.7720 | 0.7856 | 0.8530 | 0.0146 | 0.0235 | 0.0282 | 0.0221 | 1.75 |
| Sn a | 0.2887 | 0.3135 | 0.8848 | 0.0114 | 0.0165 | 0.0192 | 0.0157 | 1.24 |
| Sn a | 0.8921 | 0.3755 | 0.7878 | 0.0136 | 0.0195 | 0.0205 | 0.0179 | 1.41 |

| T (K) | Mean U of F | Mean U of Mg | Mean U of K | Mean U of Zn | Mean U of Sn |
| --- | --- | --- | --- | --- | --- |
| 0 | 0.0049 | 0.0025 | 0.0036 | 0.0018 | 0.0019 |
| 100 | 0.0081 | 0.0037 | 0.0065 | 0.0034 | 0.0058 |
| 200 | 0.0137 | 0.0057 | 0.0115 | 0.0061 | 0.0111 |
| 300 | 0.0198 | 0.0080 | 0.0168 | 0.0088 | 0.0166 |
| 400 | 0.0260 | 0.0104 | 0.0222 | 0.0117 | 0.0220 |
| 600 | 0.0386 | 0.0152 | 0.0331 | 0.0174 | 0.0330 |
| 900 | 0.0575 | 0.0226 | 0.0495 | 0.0260 | 0.0494 |

#### The strongest X-ray line, worked through

For 2 0 4, d = 3.0001 Å, so 2θ = 29.76° and sin θ/λ = 0.1667 per Å. Each element's sum is over its atoms in the calculated cell of 60, and holds their phases and thermal factors.

| Element | f (electrons) | Sum, real part | Imaginary part |
| --- | --- | --- | --- |
| F | 7.28 | −7.855 | 2.943 |
| Mg | 9.21 | 3.656 | 0.861 |
| K | 14.74 | 9.860 | −0.032 |
| Zn | 25.49 | 2.844 | −0.739 |
| Sn | 42.29 | 4.392 | −0.276 |

Adding f times each sum gives |F| = 380.0 electrons. The line's strength is |F|² times the number of equivalent reflections, 2, times the Lorentz and polarisation factor (1 + cos²2θ)/(sin²θ·cos θ) = 27.5. Neutrons have the same form without the factor 1 + cos²2θ.

#### Lines

From 2θ = 3.1° to 70°, 364 distinct reflections reach 1% of the strongest for X-rays or for neutrons. These are the 150 strongest. Reflections that overlap are listed apart.

| h k l | d (Å) | 2θ (°) | Equivalents | X-ray F (electrons) | X-ray strength (strongest = 100) | Neutron F (fm) | Neutron strength (strongest = 100) |
| --- | --- | --- | --- | --- | --- | --- | --- |
| 0 0 1 | 14.2372 | 6.20 | 2 | 7.9 | 1.1 | 41.1 | 100.0 |
| 1 0 0 | 7.8985 | 11.19 | 2 | 40.2 | 8.4 | 4.5 | 0.4 |
| 0 1 0 | 7.8768 | 11.22 | 2 | 62.7 | 20.4 | 7.4 | 1.0 |
| 0 1 1 | 7.7659 | 11.39 | 2 | 9.4 | 0.4 | 14.7 | 3.9 |
| 1 0 1 | 7.6767 | 11.52 | 2 | 52.2 | 13.4 | 1.7 | 0.1 |
| 0 0 2 | 7.1186 | 12.42 | 2 | 74.7 | 23.6 | 9.2 | 1.3 |
| 1 0 2 | 6.0003 | 14.75 | 2 | 35.5 | 3.8 | 8.1 | 0.7 |
| 1 1 1 | 5.7360 | 15.44 | 2 | 97.5 | 25.8 | 37.8 | 13.9 |
| 1 1 0 | 5.4293 | 16.31 | 2 | 91.4 | 20.3 | 41.0 | 14.6 |
| −1 1 1 | 5.3585 | 16.53 | 2 | 26.6 | 1.7 | 19.6 | 3.3 |
| 1 1 2 | 5.2178 | 16.98 | 2 | 108.0 | 26.0 | 29.4 | 7.0 |
| 0 0 3 | 4.7457 | 18.68 | 2 | 207.4 | 79.0 | 63.3 | 26.8 |
| 0 1 3 | 4.6073 | 19.25 | 2 | 61.1 | 6.5 | 10.3 | 0.7 |
| 1 1 −1 | 4.5970 | 19.29 | 2 | 173.4 | 51.7 | 27.0 | 4.6 |
| −1 1 2 | 4.5106 | 19.67 | 2 | 135.5 | 30.3 | 17.9 | 1.9 |
| 1 −1 2 | 4.4257 | 20.05 | 2 | 94.2 | 14.1 | 5.9 | 0.2 |
| 0 2 1 | 4.0668 | 21.84 | 2 | 215.9 | 62.0 | 74.2 | 27.1 |
| 2 0 1 | 4.0468 | 21.95 | 2 | 211.8 | 59.0 | 74.0 | 26.7 |
| 2 0 0 | 3.9493 | 22.50 | 2 | 51.5 | 3.3 | 30.9 | 4.4 |
| 0 2 0 | 3.9384 | 22.56 | 2 | 65.1 | 5.3 | 23.4 | 2.5 |
| 0 2 2 | 3.8829 | 22.88 | 2 | 79.7 | 7.7 | 16.0 | 1.2 |
| 2 0 2 | 3.8384 | 23.15 | 2 | 87.5 | 9.0 | 6.5 | 0.2 |
| 1 1 −2 | 3.7639 | 23.62 | 2 | 114.6 | 14.8 | 13.8 | 0.8 |
| 1 0 −3 | 3.7162 | 23.93 | 2 | 100.0 | 11.0 | 12.6 | 0.7 |
| −1 1 3 | 3.6925 | 24.08 | 2 | 99.0 | 10.6 | 14.2 | 0.8 |
| 0 1 −3 | 3.6779 | 24.18 | 2 | 90.9 | 8.9 | 8.9 | 0.3 |
| 1 −1 3 | 3.6227 | 24.55 | 2 | 87.8 | 8.0 | 11.2 | 0.5 |
| 2 1 1 | 3.6211 | 24.56 | 2 | 82.7 | 7.1 | 4.6 | 0.1 |
| −1 2 1 | 3.6053 | 24.67 | 2 | 80.0 | 6.6 | 6.4 | 0.2 |
| 2 0 −1 | 3.6029 | 24.69 | 2 | 120.7 | 15.0 | 10.3 | 0.4 |
| 0 1 4 | 3.5997 | 24.71 | 2 | 85.3 | 7.5 | 11.3 | 0.5 |
| 1 2 2 | 3.5824 | 24.83 | 2 | 66.7 | 4.5 | 2.9 | 0.0 |
| 0 2 −1 | 3.5727 | 24.90 | 2 | 132.1 | 17.6 | 6.5 | 0.2 |
| 0 0 4 | 3.5593 | 25.00 | 2 | 62.3 | 3.9 | 40.9 | 6.3 |
| 1 0 4 | 3.5581 | 25.01 | 2 | 136.0 | 18.5 | 28.7 | 3.1 |
| 0 2 3 | 3.4910 | 25.49 | 2 | 109.2 | 11.5 | 8.1 | 0.2 |
| 2 0 3 | 3.4390 | 25.89 | 2 | 104.6 | 10.2 | 5.1 | 0.1 |
| 2 0 −2 | 3.1650 | 28.17 | 2 | 240.0 | 44.8 | 27.7 | 2.3 |
| 0 2 −2 | 3.1298 | 28.50 | 2 | 305.2 | 70.7 | 42.7 | 5.4 |
| 1 1 −3 | 3.1051 | 28.73 | 2 | 83.3 | 5.2 | 5.8 | 0.1 |
| 0 2 4 | 3.0479 | 29.28 | 2 | 337.8 | 81.8 | 35.8 | 3.6 |
| 2 0 4 | 3.0001 | 29.76 | 2 | 380.0 | 100.0 | 57.0 | 8.8 |
| 2 1 4 | 2.9762 | 30.00 | 2 | 86.4 | 5.1 | 17.0 | 0.8 |
| 1 0 5 | 2.8940 | 30.87 | 2 | 88.3 | 5.0 | 22.5 | 1.3 |
| 2 −2 0 | 2.8691 | 31.15 | 2 | 397.8 | 99.3 | 52.1 | 6.8 |
| 2 2 2 | 2.8680 | 31.16 | 2 | 349.5 | 76.6 | 46.2 | 5.3 |
| 0 0 5 | 2.8474 | 31.39 | 2 | 123.9 | 9.5 | 35.5 | 3.1 |
| 2 −2 1 | 2.8021 | 31.91 | 2 | 89.8 | 4.8 | 16.5 | 0.6 |
| 2 2 3 | 2.7808 | 32.16 | 2 | 103.0 | 6.2 | 12.0 | 0.3 |
| 1 2 −2 | 2.7772 | 32.21 | 2 | 77.7 | 3.5 | 11.0 | 0.3 |
| −2 1 3 | 2.7562 | 32.46 | 2 | 98.7 | 5.6 | 18.3 | 0.8 |
| 2 0 −3 | 2.7474 | 32.56 | 2 | 190.0 | 20.6 | 36.8 | 3.1 |
| 0 2 −3 | 2.7147 | 32.97 | 2 | 118.2 | 7.8 | 8.9 | 0.2 |
| −1 2 4 | 2.7107 | 33.02 | 2 | 96.3 | 5.1 | 15.3 | 0.5 |
| 0 3 1 | 2.7058 | 33.08 | 2 | 83.2 | 3.8 | 17.6 | 0.7 |
| 3 0 1 | 2.6996 | 33.16 | 2 | 90.3 | 4.5 | 18.8 | 0.8 |
| 1 2 5 | 2.6470 | 33.84 | 2 | 85.3 | 3.8 | 5.1 | 0.1 |
| 1 1 −4 | 2.6107 | 34.32 | 2 | 125.6 | 8.0 | 29.3 | 1.8 |
| −1 1 5 | 2.5707 | 34.87 | 2 | 128.1 | 8.1 | 9.2 | 0.2 |
| 1 −1 5 | 2.5312 | 35.44 | 2 | 150.7 | 10.8 | 27.1 | 1.4 |
| 1 1 6 | 2.4942 | 35.98 | 2 | 153.8 | 10.9 | 45.7 | 4.0 |
| −2 2 3 | 2.4767 | 36.24 | 2 | 44.4 | 0.9 | 52.7 | 5.2 |
| 3 1 0 | 2.4565 | 36.55 | 2 | 195.2 | 16.9 | 36.4 | 2.5 |
| 1 3 0 | 2.4513 | 36.63 | 2 | 183.6 | 14.9 | 38.7 | 2.8 |
| −3 1 1 | 2.4434 | 36.75 | 2 | 183.7 | 14.8 | 44.4 | 3.6 |
| 2 −2 3 | 2.4344 | 36.89 | 2 | 44.2 | 0.8 | 105.3 | 20.2 |
| 1 −3 1 | 2.4246 | 37.05 | 2 | 123.5 | 6.6 | 24.6 | 1.1 |
| 2 2 5 | 2.3946 | 37.53 | 2 | 65.8 | 1.8 | 127.4 | 28.7 |
| 0 0 6 | 2.3729 | 37.89 | 2 | 170.5 | 11.9 | 51.0 | 4.5 |
| 3 1 −1 | 2.3119 | 38.93 | 2 | 97.7 | 3.7 | 11.5 | 0.2 |
| 1 3 −1 | 2.3017 | 39.10 | 2 | 119.2 | 5.4 | 23.2 | 0.9 |
| 2 2 −2 | 2.2985 | 39.16 | 2 | 221.4 | 18.6 | 168.3 | 46.4 |
| −3 1 2 | 2.2953 | 39.22 | 2 | 111.0 | 4.7 | 22.2 | 0.8 |
| 2 0 6 | 2.2716 | 39.64 | 2 | 93.5 | 3.2 | 38.2 | 2.3 |
| −2 2 4 | 2.2553 | 39.94 | 2 | 268.4 | 26.2 | 174.7 | 48.3 |
| 1 1 −5 | 2.2384 | 40.26 | 2 | 118.4 | 5.0 | 29.5 | 1.4 |
| 2 −2 4 | 2.2128 | 40.74 | 2 | 251.8 | 22.1 | 138.1 | 29.1 |
| −1 1 6 | 2.2080 | 40.84 | 2 | 135.2 | 6.3 | 41.4 | 2.6 |
| 1 −1 6 | 2.1779 | 41.43 | 2 | 134.0 | 6.0 | 37.3 | 2.1 |
| 2 2 6 | 2.1732 | 41.52 | 2 | 221.8 | 16.4 | 113.8 | 19.1 |
| 1 1 7 | 2.1496 | 42.00 | 2 | 113.6 | 4.2 | 38.5 | 2.1 |
| 0 1 −6 | 2.1294 | 42.41 | 2 | 131.6 | 5.5 | 42.6 | 2.6 |
| −3 1 3 | 2.1225 | 42.56 | 2 | 121.6 | 4.7 | 39.3 | 2.2 |
| 0 1 7 | 2.1009 | 43.02 | 2 | 146.0 | 6.6 | 36.2 | 1.8 |
| 0 2 −5 | 2.0739 | 43.61 | 2 | 113.6 | 3.9 | 33.9 | 1.6 |
| 2 3 5 | 2.0576 | 43.97 | 2 | 103.3 | 3.1 | 25.4 | 0.9 |
| 0 0 7 | 2.0339 | 44.51 | 2 | 393.5 | 44.3 | 236.8 | 73.3 |
| 0 4 2 | 2.0334 | 44.52 | 2 | 548.6 | 86.0 | 264.2 | 91.2 |
| 0 2 7 | 2.0260 | 44.69 | 2 | 153.9 | 6.7 | 47.2 | 2.9 |
| 4 0 2 | 2.0234 | 44.75 | 2 | 477.1 | 64.3 | 235.6 | 71.8 |
| 0 4 1 | 2.0206 | 44.82 | 2 | 116.1 | 3.8 | 101.2 | 13.2 |
| 4 0 1 | 2.0186 | 44.87 | 2 | 229.7 | 14.8 | 148.7 | 28.5 |
| 2 −2 5 | 2.0017 | 45.27 | 2 | 112.4 | 3.5 | 33.4 | 1.4 |
| 2 0 7 | 2.0002 | 45.30 | 2 | 161.7 | 7.2 | 53.7 | 3.7 |
| 2 2 7 | 1.9652 | 46.16 | 2 | 115.1 | 3.5 | 40.7 | 2.0 |
| 3 1 −3 | 1.9632 | 46.20 | 2 | 155.0 | 6.3 | 25.9 | 0.8 |
| 1 3 −3 | 1.9498 | 46.54 | 2 | 140.1 | 5.1 | 8.7 | 0.1 |
| −3 1 4 | 1.9461 | 46.63 | 2 | 183.8 | 8.7 | 50.0 | 3.0 |
| 2 1 −5 | 1.9266 | 47.13 | 2 | 114.9 | 3.3 | 26.0 | 0.8 |
| 3 2 6 | 1.9193 | 47.33 | 2 | 121.7 | 3.7 | 24.2 | 0.7 |
| 1 −3 4 | 1.9162 | 47.41 | 2 | 183.5 | 8.4 | 51.1 | 3.1 |
| −2 1 6 | 1.9056 | 47.69 | 2 | 127.1 | 4.0 | 24.7 | 0.7 |
| 0 4 −1 | 1.8875 | 48.17 | 2 | 122.5 | 3.6 | 49.4 | 2.8 |
| 3 3 1 | 1.8736 | 48.55 | 2 | 199.0 | 9.3 | 71.3 | 5.7 |
| 2 0 −6 | 1.8581 | 48.98 | 2 | 83.0 | 1.6 | 59.3 | 3.9 |
| −3 3 2 | 1.8563 | 49.03 | 2 | 146.3 | 4.9 | 45.8 | 2.3 |
| 0 4 5 | 1.8511 | 49.18 | 2 | 153.0 | 5.3 | 60.9 | 4.1 |
| 2 −1 7 | 1.8449 | 49.36 | 2 | 115.4 | 3.0 | 25.5 | 0.7 |
| 4 0 5 | 1.8260 | 49.90 | 2 | 171.1 | 6.5 | 80.4 | 6.9 |
| −2 4 1 | 1.8172 | 50.16 | 2 | 189.6 | 7.8 | 86.6 | 8.0 |
| 2 4 3 | 1.8166 | 50.18 | 2 | 135.5 | 4.0 | 71.3 | 5.4 |
| 4 −2 1 | 1.8119 | 50.32 | 2 | 171.6 | 6.4 | 80.5 | 6.9 |
| 2 −2 6 | 1.8113 | 50.34 | 2 | 176.4 | 6.7 | 43.8 | 2.0 |
| 4 2 3 | 1.8113 | 50.34 | 2 | 131.6 | 3.7 | 75.5 | 6.0 |
| 4 0 −2 | 1.8014 | 50.63 | 2 | 63.8 | 0.9 | 62.5 | 4.1 |
| 3 1 −4 | 1.7947 | 50.83 | 2 | 126.8 | 3.4 | 43.8 | 2.0 |
| 1 3 −4 | 1.7818 | 51.23 | 2 | 136.9 | 3.9 | 47.4 | 2.3 |
| 0 0 8 | 1.7797 | 51.30 | 2 | 129.5 | 3.5 | 95.0 | 9.3 |
| 2 2 8 | 1.7789 | 51.32 | 2 | 220.7 | 10.1 | 59.6 | 3.6 |
| 2 4 0 | 1.7246 | 53.06 | 2 | 128.7 | 3.2 | 24.3 | 0.6 |
| −4 2 2 | 1.7137 | 53.42 | 2 | 156.3 | 4.6 | 26.1 | 0.7 |
| 2 2 −5 | 1.7058 | 53.69 | 2 | 236.6 | 10.5 | 59.7 | 3.4 |
| −2 4 4 | 1.6972 | 53.98 | 2 | 242.9 | 10.9 | 40.7 | 1.6 |
| 2 −4 2 | 1.6969 | 54.00 | 2 | 265.1 | 13.0 | 51.4 | 2.5 |
| −2 2 7 | 1.6747 | 54.77 | 2 | 189.4 | 6.4 | 44.8 | 1.9 |
| 4 −2 4 | 1.6725 | 54.85 | 2 | 290.0 | 15.0 | 48.0 | 2.1 |
| 2 4 6 | 1.6699 | 54.94 | 2 | 276.7 | 13.6 | 57.7 | 3.1 |
| 4 2 6 | 1.6591 | 55.33 | 2 | 257.0 | 11.5 | 39.1 | 1.4 |
| 4 2 −1 | 1.6552 | 55.47 | 2 | 207.6 | 7.5 | 33.6 | 1.0 |
| 2 4 −1 | 1.6507 | 55.64 | 2 | 192.4 | 6.4 | 38.9 | 1.4 |
| 2 −2 7 | 1.6443 | 55.87 | 2 | 136.3 | 3.2 | 29.5 | 0.8 |
| −4 2 3 | 1.6391 | 56.06 | 2 | 164.9 | 4.6 | 32.2 | 0.9 |
| 3 3 −2 | 1.6312 | 56.36 | 2 | 144.5 | 3.5 | 38.4 | 1.3 |
| 5 −1 0 | 1.5656 | 58.94 | 2 | 150.8 | 3.4 | 28.7 | 0.7 |
| 0 4 8 | 1.5239 | 60.72 | 2 | 196.9 | 5.5 | 82.0 | 5.3 |
| 4 0 8 | 1.5001 | 61.80 | 2 | 261.9 | 9.3 | 118.6 | 10.8 |
| 4 0 −5 | 1.4749 | 62.97 | 2 | 298.3 | 11.6 | 163.5 | 19.9 |
| 0 4 −5 | 1.4577 | 63.80 | 2 | 306.5 | 11.9 | 195.1 | 27.9 |
| 4 4 3 | 1.4350 | 64.93 | 2 | 253.4 | 7.8 | 185.6 | 24.6 |
| 4 −4 0 | 1.4346 | 64.95 | 2 | 405.8 | 20.1 | 236.8 | 40.0 |
| 4 4 4 | 1.4340 | 64.98 | 2 | 270.3 | 8.9 | 168.6 | 20.3 |
| −4 4 1 | 1.4301 | 65.18 | 2 | 97.8 | 1.2 | 104.7 | 7.8 |
| 0 4 9 | 1.4191 | 65.75 | 2 | 255.3 | 7.7 | 212.9 | 31.8 |
| 4 0 9 | 1.3971 | 66.92 | 2 | 207.0 | 4.9 | 205.6 | 28.9 |
| 4 2 −4 | 1.3952 | 67.03 | 2 | 125.6 | 1.8 | 66.4 | 3.0 |
| 4 0 −6 | 1.3737 | 68.21 | 2 | 157.6 | 2.7 | 158.5 | 16.7 |
| 4 −4 3 | 1.3659 | 68.66 | 2 | 154.5 | 2.6 | 78.0 | 4.0 |
| 0 4 −6 | 1.3574 | 69.15 | 2 | 116.5 | 1.5 | 128.6 | 10.8 |
| 4 4 0 | 1.3573 | 69.15 | 2 | 95.4 | 1.0 | 73.0 | 3.5 |
| 4 4 7 | 1.3514 | 69.50 | 2 | 103.4 | 1.1 | 72.2 | 3.4 |

### Ordering S149

DFT's static cell, in P1, has a = 8.037, b = 8.086 and c = 14.850 Å, with α = 75.8°, β = 77.3° and γ = 89.9°. The thermal strain comes from the learned potential's phonons in twelve strained cells. To first order it is the elastic compliance times Σ E·γ/V, where E is a mode's energy with its zero-point part, γ its Grüneisen tensor and V the volume. At 300 K that gives 0.89%, 0.49% and 1.27% along a, b and c. The cell then has a = 8.109, b = 8.125 and c = 15.038 Å, with α = 76.0°, β = 77.5° and γ = 90.0°, which is 2.8% larger in volume. The fractional coordinates are left as DFT's.

#### Thermal motion

An atom of mass m has U = Σ E·e·e*/(m·ω²), averaged over the mesh's wave vectors and summed over the branches, where E is a mode's energy with its zero-point part and e the atom's part of its eigenvector. These come from the learned potential's harmonic phonons, on a mesh of 8×8×4. A finite mesh misses a little of the longest waves' motion. At 300 K the distinct sites have the following, in Å², with B = 8π²U for the mean.

| Element and Wyckoff letter | x | y | z | Least U | Middle | Greatest | Mean U | B |
| --- | --- | --- | --- | --- | --- | --- | --- | --- |
| F a | 0.6888 | 0.2035 | 0.0561 | 0.0105 | 0.0142 | 0.0148 | 0.0132 | 1.04 |
| F a | 0.5687 | 0.5852 | 0.3331 | 0.0096 | 0.0167 | 0.0178 | 0.0147 | 1.16 |
| F a | 0.2394 | 0.0048 | 0.9256 | 0.0153 | 0.0367 | 0.0417 | 0.0312 | 2.47 |
| F a | 0.0807 | 0.0786 | 0.3373 | 0.0094 | 0.0168 | 0.0211 | 0.0158 | 1.24 |
| F a | 0.1440 | 0.9096 | 0.1943 | 0.0072 | 0.0390 | 0.0444 | 0.0302 | 2.38 |
| F a | 0.6447 | 0.4018 | 0.1919 | 0.0077 | 0.0160 | 0.0177 | 0.0138 | 1.09 |
| F a | 0.6450 | 0.8999 | 0.1965 | 0.0074 | 0.0172 | 0.0195 | 0.0147 | 1.16 |
| F a | 0.1414 | 0.3871 | 0.2071 | 0.0069 | 0.0337 | 0.0431 | 0.0279 | 2.20 |
| F a | 0.8946 | 0.1551 | 0.1877 | 0.0074 | 0.0190 | 0.0224 | 0.0163 | 1.28 |
| F a | 0.3960 | 0.1497 | 0.1962 | 0.0070 | 0.0188 | 0.0237 | 0.0165 | 1.30 |
| F a | 0.8749 | 0.6391 | 0.2161 | 0.0069 | 0.0231 | 0.0271 | 0.0190 | 1.50 |
| F a | 0.4085 | 0.6565 | 0.1857 | 0.0077 | 0.0263 | 0.0271 | 0.0203 | 1.61 |
| F a | 0.9732 | 0.9785 | 0.6148 | 0.0114 | 0.0239 | 0.0261 | 0.0205 | 1.62 |
| F a | 0.7317 | 0.7230 | 0.0547 | 0.0125 | 0.0178 | 0.0256 | 0.0186 | 1.47 |
| F a | 0.9454 | 0.6421 | 0.7499 | 0.0144 | 0.0202 | 0.0786 | 0.0377 | 2.98 |
| F a | 0.2234 | 0.2263 | 0.0450 | 0.0116 | 0.0252 | 0.0365 | 0.0244 | 1.93 |
| F a | 0.2265 | 0.5451 | 0.9228 | 0.0184 | 0.0271 | 0.0643 | 0.0366 | 2.89 |
| F a | 0.4936 | 0.4638 | 0.6129 | 0.0111 | 0.0218 | 0.0229 | 0.0186 | 1.47 |
| F a | 0.7528 | 0.5270 | 0.9127 | 0.0162 | 0.0196 | 0.0322 | 0.0227 | 1.79 |
| F a | 0.5547 | 0.0402 | 0.7909 | 0.0198 | 0.0308 | 0.0536 | 0.0348 | 2.74 |
| F a | 0.1611 | 0.3827 | 0.7444 | 0.0148 | 0.0223 | 0.0532 | 0.0301 | 2.38 |
| F a | 0.4932 | 0.7691 | 0.9353 | 0.0140 | 0.0176 | 0.0286 | 0.0201 | 1.59 |
| F a | 0.0188 | 0.2818 | 0.9150 | 0.0139 | 0.0157 | 0.0268 | 0.0188 | 1.49 |
| F a | 0.6073 | 0.7168 | 0.7743 | 0.0143 | 0.0300 | 0.0496 | 0.0313 | 2.47 |
| F a | 0.5916 | 0.0908 | 0.3324 | 0.0090 | 0.0153 | 0.0164 | 0.0136 | 1.07 |
| F a | 0.9534 | 0.4491 | 0.6163 | 0.0110 | 0.0232 | 0.0264 | 0.0202 | 1.59 |
| F a | 0.1085 | 0.6014 | 0.3188 | 0.0123 | 0.0145 | 0.0182 | 0.0150 | 1.18 |
| F a | 0.4639 | 0.9587 | 0.6179 | 0.0114 | 0.0184 | 0.0204 | 0.0167 | 1.32 |
| F a | 0.5295 | 0.2736 | 0.4732 | 0.0071 | 0.0156 | 0.0186 | 0.0138 | 1.09 |
| F a | 0.0310 | 0.7708 | 0.4755 | 0.0077 | 0.0139 | 0.0194 | 0.0137 | 1.08 |
| F a | 0.0335 | 0.2810 | 0.4670 | 0.0075 | 0.0146 | 0.0192 | 0.0138 | 1.09 |
| F a | 0.5303 | 0.7770 | 0.4702 | 0.0071 | 0.0154 | 0.0193 | 0.0139 | 1.10 |
| F a | 0.2759 | 0.0253 | 0.4719 | 0.0069 | 0.0153 | 0.0202 | 0.0141 | 1.11 |
| F a | 0.7828 | 0.0236 | 0.4750 | 0.0071 | 0.0145 | 0.0176 | 0.0131 | 1.03 |
| F a | 0.2705 | 0.5219 | 0.4777 | 0.0071 | 0.0158 | 0.0195 | 0.0142 | 1.12 |
| F a | 0.7934 | 0.5319 | 0.4607 | 0.0070 | 0.0151 | 0.0186 | 0.0136 | 1.07 |
| Mg a | 0.0285 | 0.0246 | 0.4779 | 0.0068 | 0.0086 | 0.0098 | 0.0084 | 0.66 |
| Mg a | 0.6433 | 0.1498 | 0.1935 | 0.0072 | 0.0079 | 0.0089 | 0.0080 | 0.63 |
| Mg a | 0.6469 | 0.6527 | 0.1932 | 0.0068 | 0.0078 | 0.0101 | 0.0082 | 0.65 |
| Mg a | 0.0304 | 0.5244 | 0.4718 | 0.0065 | 0.0072 | 0.0128 | 0.0088 | 0.70 |
| K a | 0.4711 | 0.9780 | 0.0474 | 0.0138 | 0.0196 | 0.0230 | 0.0188 | 1.48 |
| K a | 0.9257 | 0.4487 | 0.0460 | 0.0140 | 0.0161 | 0.0193 | 0.0165 | 1.30 |
| K a | 0.4772 | 0.4567 | 0.0486 | 0.0153 | 0.0168 | 0.0229 | 0.0184 | 1.45 |
| K a | 0.8302 | 0.3283 | 0.3380 | 0.0132 | 0.0139 | 0.0142 | 0.0138 | 1.09 |
| K a | 0.7106 | 0.2008 | 0.6156 | 0.0154 | 0.0184 | 0.0202 | 0.0180 | 1.42 |
| K a | 0.2306 | 0.7083 | 0.6149 | 0.0141 | 0.0198 | 0.0298 | 0.0212 | 1.68 |
| K a | 0.7269 | 0.7158 | 0.6030 | 0.0132 | 0.0168 | 0.0196 | 0.0165 | 1.30 |
| K a | 0.9350 | 0.9912 | 0.0439 | 0.0139 | 0.0160 | 0.0256 | 0.0185 | 1.46 |
| K a | 0.3405 | 0.3342 | 0.3363 | 0.0129 | 0.0139 | 0.0149 | 0.0139 | 1.10 |
| K a | 0.8340 | 0.8438 | 0.3363 | 0.0134 | 0.0137 | 0.0141 | 0.0137 | 1.08 |
| K a | 0.3379 | 0.8392 | 0.3362 | 0.0124 | 0.0134 | 0.0151 | 0.0136 | 1.08 |
| K a | 0.2299 | 0.2108 | 0.6089 | 0.0141 | 0.0194 | 0.0220 | 0.0185 | 1.46 |
| Zn a | 0.5309 | 0.5239 | 0.4753 | 0.0067 | 0.0078 | 0.0098 | 0.0081 | 0.64 |
| Zn a | 0.1459 | 0.1525 | 0.1933 | 0.0062 | 0.0070 | 0.0099 | 0.0077 | 0.61 |
| Zn a | 0.5268 | 0.0224 | 0.4773 | 0.0065 | 0.0069 | 0.0094 | 0.0076 | 0.60 |
| Sn a | 0.3566 | 0.8565 | 0.8236 | 0.0154 | 0.0174 | 0.0226 | 0.0185 | 1.46 |
| Sn a | 0.1480 | 0.6615 | 0.1638 | 0.0075 | 0.0081 | 0.0108 | 0.0088 | 0.70 |
| Sn a | 0.7708 | 0.7884 | 0.8512 | 0.0145 | 0.0236 | 0.0277 | 0.0219 | 1.73 |
| Sn a | 0.2876 | 0.3148 | 0.8818 | 0.0115 | 0.0165 | 0.0196 | 0.0159 | 1.25 |
| Sn a | 0.8928 | 0.3799 | 0.7844 | 0.0131 | 0.0191 | 0.0202 | 0.0174 | 1.38 |

| T (K) | Mean U of F | Mean U of Mg | Mean U of K | Mean U of Zn | Mean U of Sn |
| --- | --- | --- | --- | --- | --- |
| 0 | 0.0049 | 0.0026 | 0.0036 | 0.0017 | 0.0019 |
| 100 | 0.0082 | 0.0038 | 0.0064 | 0.0031 | 0.0058 |
| 200 | 0.0139 | 0.0060 | 0.0115 | 0.0054 | 0.0111 |
| 300 | 0.0201 | 0.0084 | 0.0168 | 0.0078 | 0.0165 |
| 400 | 0.0264 | 0.0108 | 0.0222 | 0.0103 | 0.0219 |
| 600 | 0.0392 | 0.0159 | 0.0330 | 0.0153 | 0.0328 |
| 900 | 0.0584 | 0.0237 | 0.0494 | 0.0229 | 0.0492 |

#### The strongest X-ray line, worked through

For 2 −2 0, d = 2.8688 Å, so 2θ = 31.15° and sin θ/λ = 0.1743 per Å. Each element's sum is over its atoms in the calculated cell of 60, and holds their phases and thermal factors.

| Element | f (electrons) | Sum, real part | Imaginary part |
| --- | --- | --- | --- |
| F | 7.15 | −9.871 | 0.280 |
| Mg | 9.10 | 3.921 | −0.031 |
| K | 14.51 | 11.127 | −0.035 |
| Zn | 25.21 | 2.943 | 0.061 |
| Sn | 41.83 | 4.707 | −0.543 |

Adding f times each sum gives |F| = 398.1 electrons. The line's strength is |F|² times the number of equivalent reflections, 2, times the Lorentz and polarisation factor (1 + cos²2θ)/(sin²θ·cos θ) = 24.9. Neutrons have the same form without the factor 1 + cos²2θ.

#### Lines

From 2θ = 3.1° to 70°, 386 distinct reflections reach 1% of the strongest for X-rays or for neutrons. These are the 150 strongest. Reflections that overlap are listed apart.

| h k l | d (Å) | 2θ (°) | Equivalents | X-ray F (electrons) | X-ray strength (strongest = 100) | Neutron F (fm) | Neutron strength (strongest = 100) |
| --- | --- | --- | --- | --- | --- | --- | --- |
| 0 0 1 | 14.2231 | 6.21 | 2 | 21.0 | 7.6 | 41.0 | 100.0 |
| 1 0 0 | 7.9042 | 11.19 | 2 | 32.8 | 5.7 | 4.2 | 0.3 |
| 0 1 0 | 7.8721 | 11.23 | 2 | 33.2 | 5.7 | 7.8 | 1.1 |
| 0 1 1 | 7.7484 | 11.41 | 2 | 22.3 | 2.5 | 14.7 | 3.8 |
| 1 0 1 | 7.6748 | 11.52 | 2 | 49.3 | 12.0 | 2.0 | 0.1 |
| 0 0 2 | 7.1116 | 12.44 | 2 | 60.3 | 15.4 | 8.8 | 1.2 |
| 1 0 −1 | 6.3346 | 13.97 | 2 | 69.5 | 16.2 | 7.4 | 0.6 |
| 1 0 2 | 5.9938 | 14.77 | 2 | 84.3 | 21.2 | 8.2 | 0.7 |
| 1 1 1 | 5.7300 | 15.45 | 2 | 101.9 | 28.3 | 37.9 | 14.0 |
| 1 1 0 | 5.4305 | 16.31 | 2 | 115.2 | 32.4 | 40.3 | 14.2 |
| −1 1 1 | 5.3554 | 16.54 | 2 | 51.8 | 6.4 | 19.1 | 3.1 |
| 1 1 2 | 5.2064 | 17.02 | 2 | 81.3 | 14.8 | 30.2 | 7.3 |
| 1 0 −2 | 4.7824 | 18.54 | 2 | 82.5 | 12.8 | 13.3 | 1.2 |
| 0 0 3 | 4.7410 | 18.70 | 2 | 207.7 | 79.5 | 63.0 | 26.5 |
| 1 1 −1 | 4.6005 | 19.28 | 2 | 140.3 | 34.1 | 27.1 | 4.6 |
| 0 1 3 | 4.5954 | 19.30 | 2 | 45.0 | 3.5 | 10.0 | 0.6 |
| 1 0 3 | 4.5371 | 19.55 | 2 | 79.9 | 10.7 | 20.6 | 2.6 |
| −1 1 2 | 4.5063 | 19.68 | 2 | 104.7 | 18.2 | 18.9 | 2.2 |
| 1 −1 2 | 4.4258 | 20.05 | 2 | 62.0 | 6.1 | 5.7 | 0.2 |
| 0 2 1 | 4.0608 | 21.87 | 2 | 215.5 | 61.9 | 73.8 | 26.8 |
| 2 0 1 | 4.0481 | 21.94 | 2 | 211.8 | 59.4 | 74.1 | 26.8 |
| 2 0 0 | 3.9521 | 22.48 | 2 | 59.6 | 4.5 | 31.1 | 4.5 |
| 0 2 0 | 3.9360 | 22.57 | 2 | 65.9 | 5.4 | 24.0 | 2.7 |
| 0 2 2 | 3.8742 | 22.94 | 2 | 80.6 | 7.8 | 15.1 | 1.0 |
| 2 0 2 | 3.8374 | 23.16 | 2 | 85.9 | 8.7 | 6.4 | 0.2 |
| 1 1 −2 | 3.7669 | 23.60 | 2 | 126.1 | 18.1 | 12.7 | 0.7 |
| 1 0 −3 | 3.7162 | 23.93 | 2 | 68.5 | 5.2 | 12.6 | 0.7 |
| −1 1 3 | 3.6883 | 24.11 | 2 | 112.7 | 13.8 | 14.1 | 0.8 |
| 0 1 −3 | 3.6786 | 24.17 | 2 | 72.6 | 5.7 | 8.9 | 0.3 |
| 1 −1 3 | 3.6221 | 24.56 | 2 | 93.7 | 9.2 | 9.6 | 0.4 |
| 2 0 −1 | 3.6058 | 24.67 | 2 | 114.2 | 13.5 | 10.3 | 0.4 |
| −1 2 1 | 3.6017 | 24.70 | 2 | 62.2 | 4.0 | 6.8 | 0.2 |
| 0 1 4 | 3.5913 | 24.77 | 2 | 69.9 | 5.0 | 11.5 | 0.5 |
| 1 2 2 | 3.5755 | 24.88 | 2 | 72.8 | 5.4 | 2.5 | 0.0 |
| 0 2 −1 | 3.5728 | 24.90 | 2 | 132.6 | 17.9 | 6.2 | 0.1 |
| 0 0 4 | 3.5558 | 25.02 | 2 | 63.7 | 4.1 | 40.7 | 6.3 |
| 1 0 4 | 3.5531 | 25.04 | 2 | 109.9 | 12.1 | 28.8 | 3.1 |
| 0 2 3 | 3.4817 | 25.56 | 2 | 112.1 | 12.1 | 8.5 | 0.3 |
| 2 0 3 | 3.4364 | 25.91 | 2 | 106.2 | 10.5 | 5.1 | 0.1 |
| 1 −2 1 | 3.3935 | 26.24 | 2 | 83.4 | 6.3 | 13.8 | 0.7 |
| −1 2 2 | 3.3895 | 26.27 | 2 | 90.8 | 7.5 | 9.3 | 0.3 |
| 1 2 3 | 3.3312 | 26.74 | 2 | 93.6 | 7.7 | 5.8 | 0.1 |
| 2 0 −2 | 3.1673 | 28.15 | 2 | 241.6 | 45.8 | 27.8 | 2.3 |
| 1 2 −1 | 3.1334 | 28.46 | 2 | 101.8 | 7.9 | 12.4 | 0.5 |
| 0 2 −2 | 3.1309 | 28.49 | 2 | 304.4 | 70.8 | 42.5 | 5.4 |
| 1 1 −3 | 3.1071 | 28.71 | 2 | 93.0 | 6.5 | 4.8 | 0.1 |
| −1 1 4 | 3.0477 | 29.28 | 2 | 71.0 | 3.6 | 4.9 | 0.1 |
| 0 2 4 | 3.0394 | 29.36 | 2 | 340.1 | 82.8 | 36.7 | 3.8 |
| 1 0 −4 | 3.0017 | 29.74 | 2 | 82.5 | 4.7 | 12.6 | 0.4 |
| 2 0 4 | 2.9969 | 29.79 | 2 | 378.6 | 99.6 | 55.4 | 8.4 |
| 1 0 5 | 2.8900 | 30.92 | 2 | 123.6 | 9.8 | 22.1 | 1.2 |
| 2 −2 0 | 2.8688 | 31.15 | 2 | 398.1 | 100.0 | 52.2 | 6.8 |
| 2 2 2 | 2.8650 | 31.19 | 2 | 348.1 | 76.3 | 46.3 | 5.3 |
| 0 0 5 | 2.8446 | 31.42 | 2 | 129.5 | 10.4 | 36.6 | 3.3 |
| 2 −2 1 | 2.8022 | 31.91 | 2 | 81.5 | 4.0 | 16.6 | 0.7 |
| 2 2 3 | 2.7761 | 32.22 | 2 | 103.0 | 6.2 | 13.2 | 0.4 |
| −2 1 3 | 2.7558 | 32.46 | 2 | 78.7 | 3.6 | 18.5 | 0.8 |
| 2 0 −3 | 2.7488 | 32.55 | 2 | 191.5 | 21.1 | 35.8 | 3.0 |
| 0 2 −3 | 2.7158 | 32.95 | 2 | 123.3 | 8.5 | 9.9 | 0.2 |
| 3 0 0 | 2.6347 | 34.00 | 2 | 80.7 | 3.4 | 23.7 | 1.2 |
| 1 1 −4 | 2.6119 | 34.31 | 2 | 102.1 | 5.3 | 29.6 | 1.8 |
| −1 1 5 | 2.5675 | 34.92 | 2 | 104.2 | 5.4 | 10.4 | 0.2 |
| 3 0 3 | 2.5583 | 35.05 | 2 | 86.9 | 3.7 | 5.8 | 0.1 |
| 3 1 1 | 2.5475 | 35.20 | 2 | 100.6 | 4.9 | 8.6 | 0.1 |
| 1 3 1 | 2.5463 | 35.22 | 2 | 96.4 | 4.5 | 21.2 | 0.9 |
| 1 −1 5 | 2.5301 | 35.45 | 2 | 119.5 | 6.8 | 24.2 | 1.2 |
| 3 0 −1 | 2.4929 | 36.00 | 2 | 99.8 | 4.6 | 22.8 | 1.0 |
| 1 1 6 | 2.4884 | 36.06 | 2 | 128.6 | 7.6 | 46.9 | 4.2 |
| −2 2 3 | 2.4748 | 36.27 | 2 | 38.0 | 0.7 | 55.1 | 5.7 |
| 3 1 0 | 2.4582 | 36.52 | 2 | 164.0 | 12.0 | 34.4 | 2.2 |
| 1 3 0 | 2.4504 | 36.64 | 2 | 152.2 | 10.3 | 36.4 | 2.5 |
| −3 1 1 | 2.4447 | 36.73 | 2 | 149.3 | 9.8 | 40.2 | 3.0 |
| 2 −2 3 | 2.4346 | 36.89 | 2 | 38.2 | 0.6 | 103.4 | 19.6 |
| 1 −3 1 | 2.4241 | 37.06 | 2 | 97.8 | 4.1 | 25.7 | 1.2 |
| 2 2 5 | 2.3887 | 37.63 | 2 | 66.7 | 1.9 | 129.0 | 29.4 |
| 0 0 6 | 2.3705 | 37.93 | 2 | 165.5 | 11.3 | 49.4 | 4.3 |
| 1 2 6 | 2.3242 | 38.71 | 2 | 122.7 | 5.9 | 19.3 | 0.6 |
| 3 1 −1 | 2.3139 | 38.89 | 2 | 116.1 | 5.2 | 12.1 | 0.2 |
| 1 3 −1 | 2.3019 | 39.10 | 2 | 127.2 | 6.2 | 21.0 | 0.7 |
| 2 2 −2 | 2.3002 | 39.13 | 2 | 221.0 | 18.7 | 169.0 | 47.0 |
| −3 1 2 | 2.2963 | 39.20 | 2 | 126.8 | 6.1 | 22.8 | 0.9 |
| −2 2 4 | 2.2531 | 39.98 | 2 | 266.8 | 26.0 | 173.9 | 47.9 |
| 1 1 −5 | 2.2390 | 40.25 | 2 | 138.0 | 6.9 | 30.2 | 1.4 |
| 2 −2 4 | 2.2129 | 40.74 | 2 | 250.2 | 21.9 | 138.6 | 29.4 |
| −1 1 6 | 2.2053 | 40.89 | 2 | 150.2 | 7.8 | 37.9 | 2.2 |
| 1 −1 6 | 2.1768 | 41.45 | 2 | 148.9 | 7.5 | 38.0 | 2.1 |
| 2 2 6 | 2.1675 | 41.63 | 2 | 216.5 | 15.7 | 111.0 | 18.1 |
| 1 1 7 | 2.1449 | 42.09 | 2 | 128.6 | 5.4 | 37.9 | 2.1 |
| 3 2 0 | 2.1359 | 42.28 | 2 | 140.5 | 6.4 | 26.5 | 1.0 |
| 0 1 −6 | 2.1289 | 42.42 | 2 | 133.6 | 5.7 | 46.4 | 3.1 |
| −3 1 3 | 2.1231 | 42.55 | 2 | 129.9 | 5.4 | 39.5 | 2.2 |
| 0 1 7 | 2.0971 | 43.10 | 2 | 145.5 | 6.5 | 38.1 | 2.0 |
| 0 2 −5 | 2.0745 | 43.59 | 2 | 108.8 | 3.6 | 34.9 | 1.7 |
| 0 0 7 | 2.0319 | 44.56 | 2 | 395.3 | 44.8 | 237.4 | 73.7 |
| 0 4 2 | 2.0304 | 44.59 | 2 | 546.5 | 85.5 | 262.9 | 90.3 |
| 4 0 2 | 2.0241 | 44.74 | 2 | 476.4 | 64.5 | 235.3 | 71.9 |
| 0 2 7 | 2.0210 | 44.81 | 2 | 150.0 | 6.4 | 50.1 | 3.3 |
| 4 0 1 | 2.0197 | 44.84 | 2 | 233.5 | 15.4 | 149.3 | 28.8 |
| 0 4 1 | 2.0185 | 44.87 | 2 | 125.5 | 4.4 | 105.2 | 14.3 |
| 2 −2 5 | 2.0016 | 45.27 | 2 | 120.2 | 4.0 | 36.4 | 1.7 |
| 3 0 6 | 1.9979 | 45.36 | 2 | 111.3 | 3.4 | 28.0 | 1.0 |
| 2 0 7 | 1.9975 | 45.37 | 2 | 157.4 | 6.8 | 53.6 | 3.6 |
| 3 1 −3 | 1.9649 | 46.16 | 2 | 125.8 | 4.2 | 22.5 | 0.6 |
| 2 2 7 | 1.9600 | 46.28 | 2 | 123.9 | 4.0 | 42.4 | 2.2 |
| −3 1 4 | 1.9464 | 46.63 | 2 | 158.0 | 6.5 | 48.8 | 2.9 |
| 1 −3 4 | 1.9166 | 47.40 | 2 | 158.3 | 6.2 | 50.2 | 3.0 |
| −2 1 6 | 1.9045 | 47.72 | 2 | 117.5 | 3.4 | 25.3 | 0.7 |
| 0 4 −1 | 1.8870 | 48.18 | 2 | 124.7 | 3.7 | 48.1 | 2.7 |
| 3 3 1 | 1.8734 | 48.56 | 2 | 168.9 | 6.7 | 67.6 | 5.2 |
| 2 0 −6 | 1.8581 | 48.98 | 2 | 83.3 | 1.6 | 59.9 | 4.0 |
| 0 4 5 | 1.8465 | 49.31 | 2 | 154.9 | 5.5 | 62.5 | 4.3 |
| 4 0 5 | 1.8250 | 49.93 | 2 | 169.9 | 6.4 | 79.0 | 6.7 |
| −2 4 1 | 1.8159 | 50.20 | 2 | 190.4 | 7.9 | 86.9 | 8.1 |
| 2 4 3 | 1.8139 | 50.26 | 2 | 134.8 | 4.0 | 71.0 | 5.4 |
| 4 −2 1 | 1.8125 | 50.30 | 2 | 170.4 | 6.3 | 79.6 | 6.7 |
| 2 −2 6 | 1.8111 | 50.34 | 2 | 175.6 | 6.7 | 45.6 | 2.2 |
| 4 2 3 | 1.8105 | 50.36 | 2 | 128.7 | 3.6 | 73.5 | 5.7 |
| 4 0 −2 | 1.8029 | 50.59 | 2 | 64.4 | 0.9 | 61.2 | 3.9 |
| 3 1 −4 | 1.7962 | 50.79 | 2 | 143.7 | 4.4 | 45.7 | 2.2 |
| 1 3 −4 | 1.7829 | 51.20 | 2 | 149.5 | 4.7 | 46.0 | 2.2 |
| 3 2 7 | 1.7787 | 51.32 | 2 | 127.7 | 3.4 | 22.3 | 0.5 |
| 0 0 8 | 1.7779 | 51.35 | 2 | 132.3 | 3.6 | 94.4 | 9.2 |
| 2 2 8 | 1.7742 | 51.46 | 2 | 220.6 | 10.1 | 62.4 | 4.0 |
| 1 −3 5 | 1.7514 | 52.19 | 2 | 133.3 | 3.6 | 32.6 | 1.1 |
| −4 2 2 | 1.7141 | 53.41 | 2 | 157.5 | 4.7 | 26.0 | 0.7 |
| 2 2 −5 | 1.7070 | 53.65 | 2 | 239.1 | 10.8 | 62.6 | 3.7 |
| 2 −4 2 | 1.6967 | 54.00 | 2 | 264.3 | 13.0 | 51.7 | 2.5 |
| −2 4 4 | 1.6948 | 54.07 | 2 | 244.8 | 11.1 | 40.5 | 1.6 |
| −2 2 7 | 1.6727 | 54.84 | 2 | 191.9 | 6.6 | 46.8 | 2.0 |
| 4 −2 4 | 1.6726 | 54.84 | 2 | 289.9 | 15.0 | 48.2 | 2.1 |
| 2 4 6 | 1.6656 | 55.09 | 2 | 276.8 | 13.6 | 56.7 | 2.9 |
| 4 2 6 | 1.6568 | 55.41 | 2 | 258.5 | 11.7 | 40.1 | 1.5 |
| 4 2 −1 | 1.6564 | 55.42 | 2 | 209.9 | 7.7 | 33.8 | 1.0 |
| 2 4 −1 | 1.6508 | 55.63 | 2 | 194.1 | 6.5 | 37.6 | 1.3 |
| −4 2 3 | 1.6393 | 56.05 | 2 | 166.0 | 4.7 | 31.8 | 0.9 |
| 0 4 8 | 1.5197 | 60.91 | 2 | 198.9 | 5.6 | 85.7 | 5.8 |
| 4 0 8 | 1.4985 | 61.87 | 2 | 260.8 | 9.3 | 119.2 | 10.9 |
| 4 0 −5 | 1.4758 | 62.92 | 2 | 300.6 | 11.9 | 165.4 | 20.5 |
| 0 4 −5 | 1.4583 | 63.77 | 2 | 306.7 | 12.0 | 194.2 | 27.7 |
| 4 −4 0 | 1.4344 | 64.96 | 2 | 407.6 | 20.4 | 238.4 | 40.7 |
| 4 4 3 | 1.4340 | 64.98 | 2 | 258.1 | 8.2 | 189.0 | 25.5 |
| 4 4 4 | 1.4325 | 65.06 | 2 | 264.5 | 8.6 | 165.2 | 19.5 |
| −4 4 1 | 1.4298 | 65.20 | 2 | 96.1 | 1.1 | 101.1 | 7.3 |
| 0 4 9 | 1.4152 | 65.96 | 2 | 254.8 | 7.7 | 213.5 | 31.9 |
| 4 0 9 | 1.3955 | 67.01 | 2 | 209.7 | 5.0 | 205.2 | 28.8 |
| 4 0 −6 | 1.3744 | 68.17 | 2 | 161.6 | 2.9 | 159.8 | 17.1 |
| 4 −4 3 | 1.3660 | 68.65 | 2 | 153.7 | 2.6 | 75.9 | 3.8 |
| 0 4 −6 | 1.3579 | 69.12 | 2 | 127.0 | 1.7 | 132.0 | 11.4 |
| 4 4 0 | 1.3576 | 69.14 | 2 | 96.9 | 1.0 | 73.1 | 3.5 |
| 4 4 7 | 1.3488 | 69.66 | 2 | 104.3 | 1.2 | 72.9 | 3.5 |

### Limits

As a test, six supercells were drawn from the harmonic phonons' own distribution of displacements, with zero-point motion. This is the rms force that the harmonic constants miss in them, as a share of the whole, at the first of 100, 300 and 600 K where it passes 40%. The test's supercell is smaller than the phonons', and has harmonic constants of its own. A large share need not shift an element's mean frequency much.

| T (K) | All atoms of ordering F3-6 | F | Mg | K | Zn | Sn |
| --- | --- | --- | --- | --- | --- | --- |
| 300 | 34% | 32% | 26% | 43% | 36% | 38% |
| 600 | 51% | 50% | 38% | 63% | 53% | 48% |

| T (K) | All atoms of ordering F3-1 | F | Mg | K | Zn | Sn |
| --- | --- | --- | --- | --- | --- | --- |
| 300 | 35% | 34% | 28% | 42% | 35% | 39% |
| 600 | 56% | 54% | 36% | 57% | 72% | 55% |

| T (K) | All atoms of ordering S149 | F | Mg | K | Zn | Sn |
| --- | --- | --- | --- | --- | --- | --- |
| 300 | 36% | 35% | 28% | 46% | 31% | 37% |
| 600 | 51% | 51% | 37% | 62% | 45% | 50% |

Texture, absorption, anomalous scattering and diffuse scattering are left out. Each ordering is periodic, so lines that come only from its order would be weaker, broader or absent in a disordered sample. In ordering F3-6 51% of the rms force at 600 K isn't harmonic, so its values at that temperature and above are rough. For K in ordering F3-6 43% of the rms force isn't harmonic at 300 K, so that element's motion is rough from there. In ordering F3-1 56% of the rms force at 600 K isn't harmonic, so its values at that temperature and above are rough. For K in ordering F3-1 42% of the rms force isn't harmonic at 300 K, so that element's motion is rough from there. In ordering S149 51% of the rms force at 600 K isn't harmonic, so its values at that temperature and above are rough. For K in ordering S149 46% of the rms force isn't harmonic at 300 K, so that element's motion is rough from there. No separate long-range electric term is added to the phonons, so the splitting of longitudinal from transverse optical modes is missing at Γ and rough near it.

## Local structure and the atoms' vibrations of polymorph F3

The phonons here are calculated in the learned interatomic potential that was used for the structure search.

Total scattering and X-ray absorption fine structure see distances between atoms, blurred by vibration. Neighbours tend to move together, so the blur is less than their separate motions would give. For two atoms joined by the unit vector d, the mean square relative displacement is σ² = d·U₁·d + d·U₂·d − 2⟨(d·u₁)(d·u₂)⟩, where U is an atom's own mean square displacement and the last term is summed over all the phonons with their phases.

Polymorph F3 is an ensemble of orderings. This covers ordering F3-6 (P1, 60 atoms), ordering F3-1 (P1, 60 atoms) and ordering S149 (P1, 60 atoms), which stand for 48%, 47% and 6% of its weight at 300 K, each for itself and for any uncalculated orderings that are assigned to it.

### Ordering F3-6

The phonons are the learned potential's, from a supercell of 2760 atoms and a mesh of 8×8×4 wave vectors. Distances are those of its static structure, with no thermal expansion.

#### Near contacts

Each row is a set of contacts that symmetry makes equal, in the first shell of its two elements. Two elements are listed if their shortest distance is within 1.25 times the larger of their nearest-neighbour distances. A shell ends at the widest gap in their distances that begins within 1.35 times the shortest. σ² is in Å². The last column is the share of the two atoms' separate motion at 300 K that their moving together removes.

| Pair | Length (Å) | In the primitive cell | σ² at 20 K | σ² at 100 K | σ² at 200 K | σ² at 300 K | σ² at 450 K | σ² at 600 K | Correlation |
| --- | --- | --- | --- | --- | --- | --- | --- | --- | --- |
| Mg–F | 1.922 | 1 | 0.0035 | 0.0035 | 0.0039 | 0.0046 | 0.0059 | 0.0074 | 79% |
| Mg–F | 1.924 | 1 | 0.0033 | 0.0034 | 0.0037 | 0.0043 | 0.0056 | 0.0070 | 67% |
| Mg–F | 1.925 | 1 | 0.0033 | 0.0034 | 0.0037 | 0.0044 | 0.0056 | 0.0071 | 67% |
| Mg–F | 1.930 | 1 | 0.0035 | 0.0035 | 0.0039 | 0.0046 | 0.0059 | 0.0075 | 76% |
| Mg–F | 1.936 | 1 | 0.0036 | 0.0037 | 0.0041 | 0.0049 | 0.0063 | 0.0080 | 76% |
| Mg–F | 1.955 | 1 | 0.0035 | 0.0036 | 0.0041 | 0.0049 | 0.0064 | 0.0081 | 72% |
| Mg–F | 1.979 | 1 | 0.0037 | 0.0038 | 0.0044 | 0.0054 | 0.0072 | 0.0091 | 70% |
| Mg–F | 1.981 | 1 | 0.0039 | 0.0040 | 0.0047 | 0.0057 | 0.0076 | 0.0097 | 70% |
| Mg–F | 1.981 | 1 | 0.0038 | 0.0039 | 0.0045 | 0.0055 | 0.0073 | 0.0093 | 62% |
| Mg–F | 1.985 | 1 | 0.0038 | 0.0040 | 0.0046 | 0.0056 | 0.0075 | 0.0095 | 61% |
| Mg–F | 1.987 | 1 | 0.0039 | 0.0040 | 0.0046 | 0.0056 | 0.0075 | 0.0095 | 61% |
| Mg–F | 1.988 | 1 | 0.0038 | 0.0040 | 0.0047 | 0.0058 | 0.0077 | 0.0099 | 69% |
| Mg–F | 1.995 | 1 | 0.0039 | 0.0041 | 0.0047 | 0.0058 | 0.0078 | 0.0099 | 59% |
| Mg–F | 1.995 | 1 | 0.0039 | 0.0040 | 0.0047 | 0.0057 | 0.0077 | 0.0097 | 59% |
| Mg–F | 1.999 | 1 | 0.0039 | 0.0041 | 0.0048 | 0.0059 | 0.0079 | 0.0100 | 58% |
| Mg–F | 2.001 | 1 | 0.0040 | 0.0042 | 0.0049 | 0.0060 | 0.0081 | 0.0103 | 59% |
| Mg–F | 2.004 | 1 | 0.0041 | 0.0042 | 0.0049 | 0.0061 | 0.0082 | 0.0104 | 59% |
| Mg–F | 2.005 | 1 | 0.0040 | 0.0042 | 0.0050 | 0.0062 | 0.0083 | 0.0106 | 58% |
| Mg–F | 2.016 | 1 | 0.0041 | 0.0043 | 0.0051 | 0.0063 | 0.0085 | 0.0109 | 56% |
| Mg–F | 2.020 | 1 | 0.0042 | 0.0043 | 0.0052 | 0.0064 | 0.0087 | 0.0111 | 55% |
| Mg–F | 2.031 | 1 | 0.0044 | 0.0046 | 0.0056 | 0.0070 | 0.0095 | 0.0122 | 55% |
| Mg–F | 2.042 | 1 | 0.0044 | 0.0047 | 0.0057 | 0.0072 | 0.0099 | 0.0127 | 52% |
| Mg–F | 2.045 | 1 | 0.0045 | 0.0048 | 0.0059 | 0.0075 | 0.0103 | 0.0133 | 52% |
| Mg–F | 2.078 | 1 | 0.0053 | 0.0058 | 0.0075 | 0.0099 | 0.0139 | 0.0180 | 54% |
| K–F | 2.522 | 1 | 0.0050 | 0.0057 | 0.0079 | 0.0107 | 0.0152 | 0.0198 | 64% |
| K–F | 2.573 | 1 | 0.0058 | 0.0066 | 0.0094 | 0.0128 | 0.0184 | 0.0241 | 55% |
| K–F | 2.582 | 1 | 0.0060 | 0.0072 | 0.0107 | 0.0148 | 0.0213 | 0.0280 | 64% |
| K–F | 2.619 | 1 | 0.0066 | 0.0080 | 0.0120 | 0.0167 | 0.0242 | 0.0319 | 55% |
| K–F | 2.619 | 1 | 0.0063 | 0.0075 | 0.0111 | 0.0154 | 0.0223 | 0.0293 | 54% |
| K–F | 2.620 | 1 | 0.0064 | 0.0076 | 0.0113 | 0.0157 | 0.0227 | 0.0298 | 45% |
| K–F | 2.623 | 1 | 0.0068 | 0.0085 | 0.0131 | 0.0184 | 0.0267 | 0.0352 | 55% |
| K–F | 2.623 | 1 | 0.0066 | 0.0082 | 0.0127 | 0.0178 | 0.0259 | 0.0341 | 57% |
| K–F | 2.626 | 1 | 0.0068 | 0.0081 | 0.0123 | 0.0172 | 0.0249 | 0.0328 | 53% |
| K–F | 2.630 | 1 | 0.0071 | 0.0096 | 0.0154 | 0.0218 | 0.0319 | 0.0421 | 53% |
| K–F | 2.634 | 1 | 0.0069 | 0.0085 | 0.0130 | 0.0182 | 0.0264 | 0.0349 | 53% |
| K–F | 2.634 | 1 | 0.0066 | 0.0081 | 0.0124 | 0.0173 | 0.0252 | 0.0332 | 54% |
| K–F | 2.641 | 1 | 0.0061 | 0.0074 | 0.0110 | 0.0152 | 0.0220 | 0.0289 | 55% |
| K–F | 2.664 | 1 | 0.0062 | 0.0076 | 0.0115 | 0.0161 | 0.0233 | 0.0307 | 47% |
| K–F | 2.668 | 1 | 0.0074 | 0.0093 | 0.0144 | 0.0204 | 0.0297 | 0.0392 | 48% |
| K–F | 2.677 | 1 | 0.0069 | 0.0085 | 0.0131 | 0.0184 | 0.0267 | 0.0352 | 38% |
| K–F | 2.677 | 1 | 0.0070 | 0.0084 | 0.0128 | 0.0180 | 0.0261 | 0.0344 | 41% |
| K–F | 2.677 | 1 | 0.0066 | 0.0084 | 0.0130 | 0.0183 | 0.0265 | 0.0350 | 44% |
| K–F | 2.684 | 1 | 0.0069 | 0.0088 | 0.0136 | 0.0191 | 0.0279 | 0.0367 | 34% |
| K–F | 2.693 | 1 | 0.0077 | 0.0098 | 0.0155 | 0.0219 | 0.0320 | 0.0423 | 42% |
| K–F | 2.697 | 1 | 0.0073 | 0.0090 | 0.0138 | 0.0195 | 0.0284 | 0.0374 | 40% |
| K–F | 2.706 | 1 | 0.0084 | 0.0109 | 0.0176 | 0.0251 | 0.0368 | 0.0486 | 41% |
| K–F | 2.712 | 1 | 0.0073 | 0.0092 | 0.0143 | 0.0202 | 0.0295 | 0.0389 | 41% |
| K–F | 2.712 | 1 | 0.0068 | 0.0082 | 0.0125 | 0.0175 | 0.0254 | 0.0335 | 42% |
| K–F | 2.712 | 1 | 0.0073 | 0.0089 | 0.0138 | 0.0194 | 0.0283 | 0.0373 | 37% |
| K–F | 2.715 | 1 | 0.0074 | 0.0092 | 0.0143 | 0.0202 | 0.0295 | 0.0389 | 33% |
| K–F | 2.717 | 1 | 0.0079 | 0.0101 | 0.0160 | 0.0228 | 0.0333 | 0.0440 | 35% |
| K–F | 2.720 | 1 | 0.0071 | 0.0090 | 0.0139 | 0.0197 | 0.0286 | 0.0378 | 37% |
| K–F | 2.721 | 1 | 0.0072 | 0.0090 | 0.0139 | 0.0196 | 0.0286 | 0.0377 | 39% |
| K–F | 2.726 | 1 | 0.0072 | 0.0100 | 0.0162 | 0.0230 | 0.0337 | 0.0445 | 43% |
| K–F | 2.730 | 1 | 0.0071 | 0.0088 | 0.0137 | 0.0193 | 0.0281 | 0.0371 | 33% |
| K–F | 2.731 | 1 | 0.0079 | 0.0101 | 0.0161 | 0.0229 | 0.0335 | 0.0442 | 34% |
| K–F | 2.738 | 1 | 0.0076 | 0.0098 | 0.0155 | 0.0221 | 0.0323 | 0.0426 | 41% |
| K–F | 2.738 | 1 | 0.0072 | 0.0088 | 0.0136 | 0.0192 | 0.0279 | 0.0368 | 32% |
| K–F | 2.738 | 1 | 0.0071 | 0.0087 | 0.0134 | 0.0188 | 0.0274 | 0.0361 | 34% |
| K–F | 2.740 | 1 | 0.0074 | 0.0093 | 0.0144 | 0.0204 | 0.0297 | 0.0393 | 33% |
| K–F | 2.740 | 1 | 0.0080 | 0.0103 | 0.0165 | 0.0234 | 0.0343 | 0.0453 | 40% |
| K–F | 2.741 | 1 | 0.0068 | 0.0085 | 0.0130 | 0.0183 | 0.0265 | 0.0350 | 35% |
| K–F | 2.743 | 1 | 0.0073 | 0.0092 | 0.0143 | 0.0202 | 0.0294 | 0.0389 | 36% |
| K–F | 2.744 | 1 | 0.0074 | 0.0093 | 0.0144 | 0.0204 | 0.0297 | 0.0392 | 34% |
| K–F | 2.745 | 1 | 0.0072 | 0.0090 | 0.0140 | 0.0197 | 0.0287 | 0.0379 | 34% |
| K–F | 2.747 | 1 | 0.0070 | 0.0087 | 0.0134 | 0.0188 | 0.0274 | 0.0361 | 34% |
| K–F | 2.748 | 1 | 0.0074 | 0.0095 | 0.0150 | 0.0212 | 0.0310 | 0.0409 | 39% |
| K–F | 2.748 | 1 | 0.0089 | 0.0120 | 0.0198 | 0.0284 | 0.0417 | 0.0552 | 32% |
| K–F | 2.749 | 1 | 0.0081 | 0.0107 | 0.0173 | 0.0247 | 0.0363 | 0.0479 | 27% |
| K–F | 2.750 | 1 | 0.0074 | 0.0096 | 0.0151 | 0.0214 | 0.0312 | 0.0412 | 33% |
| K–F | 2.753 | 1 | 0.0072 | 0.0089 | 0.0138 | 0.0194 | 0.0282 | 0.0372 | 34% |
| K–F | 2.756 | 1 | 0.0088 | 0.0121 | 0.0199 | 0.0286 | 0.0421 | 0.0557 | 39% |
| K–F | 2.757 | 1 | 0.0075 | 0.0096 | 0.0152 | 0.0216 | 0.0315 | 0.0417 | 28% |
| K–F | 2.758 | 1 | 0.0088 | 0.0121 | 0.0200 | 0.0287 | 0.0421 | 0.0558 | 36% |
| K–F | 2.760 | 1 | 0.0078 | 0.0099 | 0.0157 | 0.0223 | 0.0325 | 0.0430 | 32% |
| K–F | 2.760 | 1 | 0.0076 | 0.0095 | 0.0149 | 0.0211 | 0.0308 | 0.0406 | 34% |
| K–F | 2.763 | 1 | 0.0085 | 0.0118 | 0.0194 | 0.0278 | 0.0408 | 0.0540 | 34% |
| K–F | 2.764 | 1 | 0.0093 | 0.0131 | 0.0220 | 0.0317 | 0.0467 | 0.0618 | 31% |
| K–F | 2.770 | 1 | 0.0075 | 0.0098 | 0.0156 | 0.0221 | 0.0323 | 0.0427 | 25% |
| K–F | 2.771 | 1 | 0.0084 | 0.0110 | 0.0179 | 0.0256 | 0.0375 | 0.0496 | 35% |
| K–F | 2.775 | 1 | 0.0077 | 0.0100 | 0.0160 | 0.0227 | 0.0332 | 0.0438 | 29% |
| K–F | 2.776 | 1 | 0.0075 | 0.0094 | 0.0148 | 0.0209 | 0.0305 | 0.0402 | 30% |
| K–F | 2.778 | 1 | 0.0075 | 0.0096 | 0.0151 | 0.0214 | 0.0313 | 0.0413 | 25% |
| K–F | 2.778 | 1 | 0.0078 | 0.0101 | 0.0162 | 0.0230 | 0.0337 | 0.0445 | 30% |
| K–F | 2.779 | 1 | 0.0076 | 0.0100 | 0.0160 | 0.0228 | 0.0333 | 0.0440 | 28% |
| K–F | 2.779 | 1 | 0.0075 | 0.0096 | 0.0152 | 0.0216 | 0.0315 | 0.0416 | 32% |
| K–F | 2.792 | 1 | 0.0079 | 0.0103 | 0.0166 | 0.0236 | 0.0346 | 0.0457 | 28% |
| K–F | 2.796 | 1 | 0.0082 | 0.0111 | 0.0181 | 0.0259 | 0.0381 | 0.0503 | 27% |
| K–F | 2.799 | 1 | 0.0096 | 0.0138 | 0.0233 | 0.0337 | 0.0496 | 0.0658 | 23% |
| K–F | 2.801 | 1 | 0.0080 | 0.0106 | 0.0172 | 0.0245 | 0.0359 | 0.0474 | 27% |
| K–F | 2.802 | 1 | 0.0082 | 0.0108 | 0.0174 | 0.0248 | 0.0364 | 0.0481 | 27% |
| K–F | 2.807 | 1 | 0.0079 | 0.0105 | 0.0170 | 0.0242 | 0.0354 | 0.0469 | 20% |
| K–F | 2.809 | 1 | 0.0077 | 0.0099 | 0.0156 | 0.0222 | 0.0324 | 0.0428 | 28% |
| K–F | 2.810 | 1 | 0.0081 | 0.0106 | 0.0170 | 0.0243 | 0.0355 | 0.0470 | 25% |
| K–F | 2.814 | 1 | 0.0090 | 0.0126 | 0.0209 | 0.0301 | 0.0443 | 0.0587 | 31% |
| K–F | 2.816 | 1 | 0.0090 | 0.0129 | 0.0215 | 0.0310 | 0.0456 | 0.0604 | 32% |
| K–F | 2.817 | 1 | 0.0089 | 0.0128 | 0.0213 | 0.0307 | 0.0452 | 0.0599 | 32% |
| K–F | 2.818 | 1 | 0.0079 | 0.0105 | 0.0169 | 0.0240 | 0.0352 | 0.0465 | 25% |
| K–F | 2.827 | 1 | 0.0094 | 0.0139 | 0.0235 | 0.0340 | 0.0501 | 0.0665 | 23% |
| K–F | 2.834 | 1 | 0.0079 | 0.0104 | 0.0166 | 0.0237 | 0.0347 | 0.0458 | 24% |
| K–F | 2.841 | 1 | 0.0079 | 0.0106 | 0.0170 | 0.0243 | 0.0356 | 0.0470 | 23% |
| K–F | 2.842 | 1 | 0.0096 | 0.0142 | 0.0240 | 0.0348 | 0.0513 | 0.0680 | 23% |
| K–F | 2.842 | 1 | 0.0078 | 0.0101 | 0.0161 | 0.0230 | 0.0336 | 0.0444 | 17% |
| K–F | 2.845 | 1 | 0.0091 | 0.0129 | 0.0216 | 0.0311 | 0.0458 | 0.0607 | 11% |
| K–F | 2.852 | 1 | 0.0091 | 0.0138 | 0.0234 | 0.0338 | 0.0498 | 0.0660 | 28% |
| K–F | 2.854 | 1 | 0.0097 | 0.0144 | 0.0246 | 0.0356 | 0.0525 | 0.0695 | 20% |
| K–F | 2.859 | 1 | 0.0080 | 0.0107 | 0.0174 | 0.0248 | 0.0363 | 0.0480 | 14% |
| K–F | 2.861 | 1 | 0.0106 | 0.0172 | 0.0301 | 0.0439 | 0.0650 | 0.0862 | 20% |
| K–F | 2.861 | 1 | 0.0086 | 0.0122 | 0.0203 | 0.0292 | 0.0430 | 0.0569 | 17% |
| K–F | 2.869 | 1 | 0.0086 | 0.0124 | 0.0207 | 0.0298 | 0.0438 | 0.0580 | 18% |
| K–F | 2.869 | 1 | 0.0090 | 0.0128 | 0.0215 | 0.0310 | 0.0456 | 0.0605 | 19% |
| K–F | 2.875 | 1 | 0.0081 | 0.0110 | 0.0178 | 0.0255 | 0.0374 | 0.0495 | 20% |
| K–F | 2.875 | 1 | 0.0081 | 0.0110 | 0.0179 | 0.0256 | 0.0375 | 0.0496 | 20% |
| K–F | 2.877 | 1 | 0.0117 | 0.0206 | 0.0368 | 0.0539 | 0.0799 | 0.1062 | 20% |
| K–F | 2.885 | 1 | 0.0079 | 0.0104 | 0.0167 | 0.0237 | 0.0347 | 0.0459 | 15% |
| K–F | 2.890 | 1 | 0.0088 | 0.0131 | 0.0220 | 0.0317 | 0.0467 | 0.0619 | 16% |
| K–F | 2.899 | 1 | 0.0116 | 0.0195 | 0.0347 | 0.0508 | 0.0754 | 0.1001 | 2% |
| K–F | 2.899 | 1 | 0.0098 | 0.0148 | 0.0253 | 0.0367 | 0.0542 | 0.0719 | 20% |
| K–F | 2.903 | 1 | 0.0086 | 0.0122 | 0.0203 | 0.0292 | 0.0429 | 0.0568 | 12% |
| K–F | 2.908 | 1 | 0.0082 | 0.0113 | 0.0184 | 0.0264 | 0.0387 | 0.0512 | 9% |
| K–F | 2.911 | 1 | 0.0088 | 0.0120 | 0.0198 | 0.0285 | 0.0419 | 0.0554 | 16% |
| K–F | 2.919 | 1 | 0.0093 | 0.0137 | 0.0232 | 0.0336 | 0.0495 | 0.0656 | 19% |
| K–F | 2.920 | 1 | 0.0089 | 0.0123 | 0.0205 | 0.0294 | 0.0433 | 0.0573 | 13% |
| K–F | 2.940 | 1 | 0.0124 | 0.0231 | 0.0418 | 0.0614 | 0.0913 | 0.1213 | 12% |
| K–F | 2.943 | 1 | 0.0094 | 0.0141 | 0.0239 | 0.0347 | 0.0511 | 0.0677 | 18% |
| K–F | 2.951 | 1 | 0.0106 | 0.0173 | 0.0303 | 0.0442 | 0.0654 | 0.0868 | 1% |
| K–F | 2.954 | 1 | 0.0106 | 0.0164 | 0.0286 | 0.0416 | 0.0615 | 0.0815 | 3% |
| K–F | 2.978 | 1 | 0.0115 | 0.0196 | 0.0349 | 0.0511 | 0.0757 | 0.1006 | 3% |
| K–F | 2.991 | 1 | 0.0126 | 0.0222 | 0.0401 | 0.0589 | 0.0874 | 0.1162 | −8% |
| K–F | 2.994 | 1 | 0.0094 | 0.0140 | 0.0239 | 0.0345 | 0.0509 | 0.0675 | 10% |
| K–F | 3.003 | 1 | 0.0113 | 0.0187 | 0.0330 | 0.0482 | 0.0714 | 0.0948 | −6% |
| K–F | 3.012 | 1 | 0.0102 | 0.0156 | 0.0268 | 0.0390 | 0.0576 | 0.0763 | 8% |
| K–F | 3.014 | 1 | 0.0102 | 0.0156 | 0.0269 | 0.0391 | 0.0578 | 0.0767 | 9% |
| K–F | 3.029 | 1 | 0.0092 | 0.0133 | 0.0224 | 0.0324 | 0.0477 | 0.0632 | −2% |
| K–F | 3.037 | 1 | 0.0110 | 0.0191 | 0.0338 | 0.0494 | 0.0733 | 0.0973 | 0% |
| K–F | 3.041 | 1 | 0.0118 | 0.0205 | 0.0368 | 0.0539 | 0.0799 | 0.1062 | 0% |
| K–F | 3.048 | 1 | 0.0095 | 0.0147 | 0.0252 | 0.0366 | 0.0540 | 0.0716 | 11% |
| K–F | 3.050 | 1 | 0.0086 | 0.0124 | 0.0207 | 0.0297 | 0.0437 | 0.0579 | 1% |
| K–F | 3.059 | 1 | 0.0101 | 0.0166 | 0.0290 | 0.0422 | 0.0624 | 0.0828 | 3% |
| K–F | 3.064 | 1 | 0.0107 | 0.0172 | 0.0301 | 0.0439 | 0.0650 | 0.0863 | −1% |
| K–F | 3.078 | 1 | 0.0090 | 0.0131 | 0.0220 | 0.0317 | 0.0467 | 0.0618 | −2% |
| K–F | 3.102 | 1 | 0.0084 | 0.0119 | 0.0198 | 0.0285 | 0.0418 | 0.0554 | 3% |
| K–F | 3.113 | 1 | 0.0099 | 0.0152 | 0.0262 | 0.0381 | 0.0563 | 0.0746 | 3% |
| K–F | 3.133 | 1 | 0.0106 | 0.0173 | 0.0303 | 0.0442 | 0.0655 | 0.0869 | 4% |
| K–F | 3.155 | 1 | 0.0108 | 0.0184 | 0.0326 | 0.0477 | 0.0707 | 0.0938 | −2% |
| K–F | 3.232 | 1 | 0.0153 | 0.0346 | 0.0647 | 0.0958 | 0.1428 | 0.1900 | −2% |
| Zn–F | 1.919 | 1 | 0.0027 | 0.0027 | 0.0030 | 0.0036 | 0.0047 | 0.0060 | 83% |
| Zn–F | 1.959 | 1 | 0.0028 | 0.0030 | 0.0035 | 0.0043 | 0.0057 | 0.0073 | 68% |
| Zn–F | 1.962 | 1 | 0.0029 | 0.0030 | 0.0035 | 0.0044 | 0.0059 | 0.0075 | 68% |
| Zn–F | 1.969 | 1 | 0.0029 | 0.0030 | 0.0035 | 0.0043 | 0.0058 | 0.0073 | 73% |
| Zn–F | 1.982 | 1 | 0.0030 | 0.0031 | 0.0038 | 0.0047 | 0.0064 | 0.0082 | 69% |
| Zn–F | 1.982 | 1 | 0.0033 | 0.0034 | 0.0041 | 0.0052 | 0.0070 | 0.0090 | 78% |
| Zn–F | 1.986 | 1 | 0.0030 | 0.0032 | 0.0040 | 0.0050 | 0.0069 | 0.0088 | 75% |
| Zn–F | 2.007 | 1 | 0.0032 | 0.0034 | 0.0042 | 0.0053 | 0.0072 | 0.0093 | 64% |
| Zn–F | 2.023 | 1 | 0.0033 | 0.0036 | 0.0045 | 0.0058 | 0.0081 | 0.0104 | 71% |
| Zn–F | 2.028 | 1 | 0.0034 | 0.0037 | 0.0046 | 0.0059 | 0.0082 | 0.0105 | 60% |
| Zn–F | 2.049 | 1 | 0.0034 | 0.0037 | 0.0047 | 0.0061 | 0.0084 | 0.0109 | 58% |
| Zn–F | 2.063 | 1 | 0.0035 | 0.0039 | 0.0050 | 0.0065 | 0.0090 | 0.0117 | 56% |
| Zn–F | 2.063 | 1 | 0.0035 | 0.0038 | 0.0049 | 0.0064 | 0.0090 | 0.0116 | 56% |
| Zn–F | 2.063 | 1 | 0.0035 | 0.0038 | 0.0050 | 0.0065 | 0.0090 | 0.0117 | 56% |
| Zn–F | 2.073 | 1 | 0.0036 | 0.0040 | 0.0052 | 0.0068 | 0.0095 | 0.0124 | 54% |
| Zn–F | 2.077 | 1 | 0.0036 | 0.0040 | 0.0053 | 0.0070 | 0.0097 | 0.0126 | 53% |
| Zn–F | 2.102 | 1 | 0.0050 | 0.0062 | 0.0092 | 0.0128 | 0.0185 | 0.0243 | 55% |
| Zn–F | 2.293 | 1 | 0.0069 | 0.0116 | 0.0200 | 0.0290 | 0.0428 | 0.0567 | 5% |
| Sn–F | 2.024 | 1 | 0.0023 | 0.0024 | 0.0027 | 0.0032 | 0.0042 | 0.0054 | 91% |
| Sn–F | 2.033 | 1 | 0.0024 | 0.0025 | 0.0028 | 0.0034 | 0.0045 | 0.0056 | 93% |
| Sn–F | 2.040 | 1 | 0.0024 | 0.0026 | 0.0030 | 0.0037 | 0.0049 | 0.0062 | 89% |
| Sn–F | 2.047 | 1 | 0.0025 | 0.0026 | 0.0031 | 0.0038 | 0.0051 | 0.0065 | 92% |
| Sn–F | 2.062 | 1 | 0.0026 | 0.0027 | 0.0032 | 0.0039 | 0.0052 | 0.0066 | 90% |
| Sn–F | 2.065 | 1 | 0.0027 | 0.0028 | 0.0033 | 0.0041 | 0.0056 | 0.0071 | 86% |
| Sn–F | 2.092 | 1 | 0.0029 | 0.0031 | 0.0038 | 0.0049 | 0.0067 | 0.0086 | 87% |
| Sn–F | 2.115 | 1 | 0.0032 | 0.0035 | 0.0044 | 0.0058 | 0.0080 | 0.0104 | 76% |
| Sn–F | 2.126 | 1 | 0.0031 | 0.0033 | 0.0042 | 0.0054 | 0.0074 | 0.0096 | 83% |
| Sn–F | 2.138 | 1 | 0.0027 | 0.0029 | 0.0036 | 0.0045 | 0.0062 | 0.0079 | 76% |
| Sn–F | 2.156 | 1 | 0.0035 | 0.0040 | 0.0053 | 0.0071 | 0.0100 | 0.0130 | 80% |
| Sn–F | 2.172 | 1 | 0.0028 | 0.0031 | 0.0039 | 0.0050 | 0.0068 | 0.0088 | 67% |
| Sn–F | 2.184 | 1 | 0.0028 | 0.0032 | 0.0041 | 0.0052 | 0.0072 | 0.0093 | 65% |
| Sn–F | 2.184 | 1 | 0.0029 | 0.0032 | 0.0042 | 0.0054 | 0.0074 | 0.0096 | 66% |
| Sn–F | 2.226 | 1 | 0.0039 | 0.0049 | 0.0071 | 0.0098 | 0.0140 | 0.0184 | 63% |
| Sn–F | 2.267 | 1 | 0.0046 | 0.0063 | 0.0099 | 0.0138 | 0.0201 | 0.0265 | 52% |
| Sn–F | 2.285 | 1 | 0.0048 | 0.0060 | 0.0091 | 0.0127 | 0.0183 | 0.0241 | 72% |
| Sn–F | 2.345 | 1 | 0.0050 | 0.0070 | 0.0111 | 0.0158 | 0.0230 | 0.0304 | 55% |
| Sn–F | 2.418 | 1 | 0.0059 | 0.0093 | 0.0157 | 0.0226 | 0.0332 | 0.0440 | 32% |
| Sn–F | 2.431 | 1 | 0.0058 | 0.0083 | 0.0135 | 0.0193 | 0.0284 | 0.0375 | 57% |
| Sn–F | 2.470 | 1 | 0.0068 | 0.0101 | 0.0170 | 0.0245 | 0.0360 | 0.0477 | 53% |

Where a shell is narrow, a measurement sees its thermal σ² and the static variance of its lengths added together. By kind, and split at any gap of over 0.2 Å, these are:

| Pair | Contacts in the primitive cell | Mean length (Å) | Static variance (Å²) | Thermal σ² at 20 K (Å²) | At 300 K | Range of lengths (Å) | Range of σ² at 300 K |
| --- | --- | --- | --- | --- | --- | --- | --- |
| Mg–F | 24 | 1.989 | 0.0016 | 0.0039 | 0.0059 | 1.922 to 2.078 | 0.0043 to 0.0099 |
| K–F | 122 | 2.815 | 0.0188 | 0.0084 | 0.0280 | 2.522 to 3.232 | 0.0107 to 0.0958 |
| Zn–F | 18 | 2.033 | 0.0064 | 0.0035 | 0.0072 | 1.919 to 2.293 | 0.0036 to 0.0290 |
| Sn–F | 21 | 2.185 | 0.0180 | 0.0036 | 0.0088 | 2.024 to 2.470 | 0.0032 to 0.0245 |

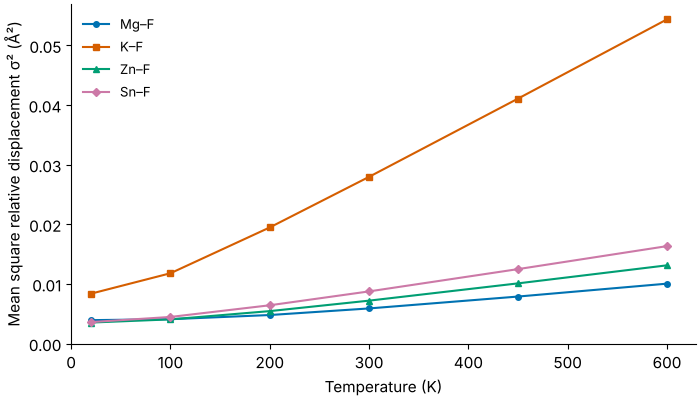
The mean σ² of each kind of near contact in ordering F3-6. A stiff bond has a small value that rises slowly.

#### Pair distribution

Every pair within 13.5 Å adds a Gaussian of variance σ² at its distance. With ρᵢⱼ(r) the pairs of two elements per Å and per atom, each counted from both of its atoms, ρ the atoms per Å³ and w an element's weight, G(r) = Σ wᵢ·wⱼ·ρᵢⱼ(r)/(⟨w⟩²·r) − 4πr·ρ. Here ρ = 1/15.398. For X-rays w is taken as the atomic number, and for neutrons it is the natural element's scattering length in pymatgen's table. At 300 K, in 1/Å²:

| r (Å) | X-rays | neutrons |
| --- | --- | --- |
| 1.20 | −0.98 | −0.98 |
| 1.30 | −1.06 | −1.06 |
| 1.40 | −1.14 | −1.14 |
| 1.50 | −1.22 | −1.22 |
| 1.60 | −1.31 | −1.31 |
| 1.70 | −1.39 | −1.38 |
| 1.80 | −1.34 | −1.23 |
| 1.90 | −0.24 | 0.56 |
| 2.00 | 1.71 | 2.57 |
| 2.10 | 1.30 | 1.21 |
| 2.20 | −0.22 | −0.55 |
| 2.30 | −1.10 | −1.28 |
| 2.40 | −1.21 | −1.24 |
| 2.50 | −0.82 | −0.55 |
| 2.60 | −0.03 | 0.91 |
| 2.70 | 0.86 | 3.05 |
| 2.80 | 1.14 | 4.31 |
| 2.90 | 0.39 | 3.06 |
| 3.00 | −0.72 | 0.70 |
| 3.10 | −1.48 | −0.91 |
| 3.20 | −1.63 | −1.58 |
| 3.30 | −0.92 | −1.52 |
| 3.40 | 0.40 | −1.15 |
| 3.50 | 1.00 | −1.11 |
| 3.60 | 0.40 | −1.44 |
| 3.70 | 0.06 | −1.59 |
| 3.80 | 0.30 | −1.29 |
| 3.90 | 0.58 | −0.67 |
| 4.00 | 0.71 | −0.25 |
| 4.10 | 0.28 | −0.53 |
| 4.20 | −0.23 | −0.82 |
| 4.30 | −0.13 | −0.30 |
| 4.40 | 0.46 | 0.81 |
| 4.50 | 0.86 | 1.62 |
| 4.60 | 0.93 | 1.81 |
| 4.70 | 1.07 | 2.02 |
| 4.80 | 1.26 | 2.40 |
| 4.90 | 0.93 | 2.19 |
| 5.00 | −0.03 | 1.14 |
| 5.10 | −1.13 | −0.25 |
| 5.20 | −1.91 | −1.39 |
| 5.30 | −2.21 | −2.00 |
| 5.40 | −2.04 | −1.99 |
| 5.50 | −1.44 | −1.38 |
| 5.60 | −0.54 | −0.43 |
| 5.70 | 0.12 | 0.15 |
| 5.80 | 0.26 | 0.16 |
| 5.90 | 0.43 | 0.29 |
| 6.00 | 0.60 | 0.63 |
| 6.10 | 0.38 | 0.77 |
| 6.20 | 0.10 | 0.81 |
| 6.30 | 0.13 | 0.93 |
| 6.40 | 0.37 | 0.80 |
| 6.50 | 0.78 | 0.33 |
| 6.60 | 1.26 | −0.17 |
| 6.70 | 1.33 | −0.58 |
| 6.80 | 0.91 | −0.96 |
| 6.90 | 0.38 | −1.20 |
| 7.00 | 0.01 | −1.10 |
| 7.10 | 0.07 | −0.38 |
| 7.20 | 0.51 | 0.85 |
| 7.30 | 0.79 | 1.80 |
| 7.40 | 0.67 | 2.04 |
| 7.50 | 0.23 | 1.59 |
| 7.60 | −0.57 | 0.49 |
| 7.70 | −1.56 | −0.96 |
| 7.80 | −2.25 | −2.11 |
| 7.90 | −2.20 | −2.44 |
| 8.00 | −1.46 | −1.92 |

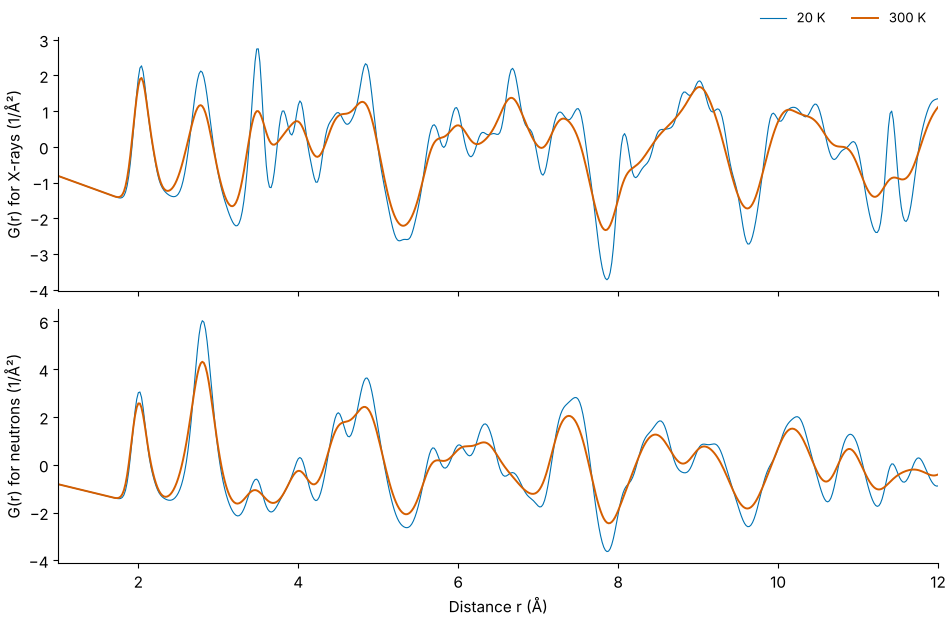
The reduced pair distribution function of ordering F3-6 at 20 and 300 K, weighted for X-rays and for neutrons. The peaks' widths come from harmonic vibration alone, with no instrument's blur.

#### Kinetic energies and isotopes

An atom's kinetic energy K is half of its share of every mode's energy, and its mean force constant is its mass times its mean square angular frequency. K exceeds the classical 3kT/2 by an amount that, when hot, goes as the force constant over the mass, so among one element's sites the stiffest draws the heavy isotopes most. Modes too soft to count elsewhere are given their classical energy here. For a nominal isotope one unit heavier than the element's mean mass m, whether or not it has one, ln β = (K/kT − 3/2)/(m + 1), to first order in the mass. For the first site below at 300 K that is (44.593/25.852 − 1.5)/(19.00 + 1) = 11.25×10⁻³. Between two phases at equilibrium the difference of their 1000 ln β is the vibrational part of the fractionation, per thousand. In the heaviest elements the nucleus's size matters more.

| Element | Atoms | Nearest neighbour (Å) | K at 20 K (meV) | K at 300 K | K at 600 K | Force constant (N/m) | 1000 ln β at 300 K | At 600 K |
| --- | --- | --- | --- | --- | --- | --- | --- | --- |
| F | 1 | 1.930 | 24.782 | 44.593 | 80.567 | 92 | 11.25 | 2.91 |
| F | 1 | 1.986 | 25.254 | 45.185 | 80.905 | 103 | 12.39 | 3.24 |
| F | 1 | 2.156 | 19.430 | 42.708 | 79.576 | 61 | 7.60 | 1.95 |
| F | 1 | 1.981 | 25.761 | 45.320 | 80.970 | 104 | 12.65 | 3.30 |
| F | 1 | 1.925 | 23.520 | 44.893 | 80.769 | 99 | 11.83 | 3.11 |
| F | 1 | 2.001 | 24.534 | 44.583 | 80.564 | 92 | 11.23 | 2.91 |
| F | 1 | 1.985 | 24.665 | 44.828 | 80.704 | 96 | 11.70 | 3.04 |
| F | 1 | 1.924 | 23.871 | 45.030 | 80.843 | 101 | 12.09 | 3.18 |
| F | 1 | 2.004 | 24.598 | 44.617 | 80.580 | 92 | 11.29 | 2.92 |
| F | 1 | 1.981 | 25.202 | 45.089 | 80.844 | 101 | 12.21 | 3.18 |
| F | 1 | 1.969 | 25.955 | 45.698 | 81.183 | 111 | 13.39 | 3.51 |
| F | 1 | 1.982 | 22.947 | 44.496 | 80.547 | 92 | 11.06 | 2.89 |
| F | 1 | 1.922 | 20.694 | 43.330 | 79.919 | 72 | 8.81 | 2.28 |
| F | 1 | 1.982 | 21.346 | 43.315 | 79.894 | 71 | 8.78 | 2.26 |
| F | 1 | 2.062 | 23.972 | 44.744 | 80.654 | 95 | 11.54 | 3.00 |
| F | 1 | 2.078 | 21.631 | 43.350 | 79.906 | 71 | 8.84 | 2.27 |
| F | 1 | 2.092 | 20.349 | 43.240 | 79.862 | 70 | 8.63 | 2.23 |
| F | 1 | 1.919 | 22.154 | 44.019 | 80.287 | 83 | 10.14 | 2.64 |
| F | 1 | 2.024 | 25.551 | 45.488 | 81.067 | 108 | 12.98 | 3.40 |
| F | 1 | 2.033 | 22.072 | 44.318 | 80.451 | 89 | 10.72 | 2.80 |
| F | 1 | 2.040 | 23.302 | 44.714 | 80.656 | 95 | 11.48 | 3.00 |
| F | 1 | 2.126 | 25.424 | 44.844 | 80.688 | 95 | 11.73 | 3.03 |
| F | 1 | 2.065 | 25.381 | 45.042 | 80.805 | 99 | 12.12 | 3.14 |
| F | 1 | 2.047 | 24.761 | 45.149 | 80.879 | 102 | 12.32 | 3.21 |
| F | 1 | 1.955 | 26.477 | 45.710 | 81.186 | 111 | 13.41 | 3.51 |
| F | 1 | 2.102 | 19.840 | 42.698 | 79.569 | 61 | 7.58 | 1.95 |
| F | 1 | 2.115 | 23.676 | 44.107 | 80.303 | 84 | 10.31 | 2.66 |
| F | 1 | 1.936 | 22.148 | 43.646 | 80.074 | 77 | 9.42 | 2.43 |
| F | 1 | 1.995 | 25.008 | 44.801 | 80.681 | 95 | 11.65 | 3.02 |
| F | 1 | 2.028 | 23.872 | 44.327 | 80.429 | 88 | 10.73 | 2.78 |
| F | 1 | 2.007 | 24.351 | 44.646 | 80.604 | 93 | 11.35 | 2.95 |
| F | 1 | 1.987 | 25.050 | 44.850 | 80.709 | 96 | 11.74 | 3.05 |
| F | 1 | 1.995 | 25.462 | 45.098 | 80.843 | 100 | 12.22 | 3.18 |
| F | 1 | 2.016 | 25.617 | 44.976 | 80.767 | 98 | 11.99 | 3.11 |
| F | 1 | 1.962 | 24.281 | 44.803 | 80.702 | 96 | 11.65 | 3.04 |
| F | 1 | 1.959 | 24.834 | 45.008 | 80.810 | 100 | 12.05 | 3.15 |
| Mg | 1 | 1.922 | 32.362 | 48.257 | 82.528 | 195 | 14.49 | 3.80 |
| Mg | 1 | 1.930 | 33.446 | 48.845 | 82.850 | 208 | 15.39 | 4.05 |
| Mg | 1 | 1.924 | 33.402 | 48.797 | 82.827 | 207 | 15.32 | 4.03 |
| Mg | 1 | 1.936 | 33.456 | 48.803 | 82.821 | 206 | 15.32 | 4.02 |
| K | 1 | 2.573 | 12.191 | 40.221 | 78.285 | 45 | 1.39 | 0.35 |
| K | 1 | 2.619 | 13.673 | 40.547 | 78.450 | 56 | 1.71 | 0.43 |
| K | 1 | 2.582 | 12.901 | 40.350 | 78.350 | 49 | 1.52 | 0.38 |
| K | 1 | 2.619 | 13.721 | 40.545 | 78.450 | 56 | 1.71 | 0.43 |
| K | 1 | 2.623 | 11.881 | 40.113 | 78.230 | 42 | 1.29 | 0.33 |
| K | 1 | 2.664 | 10.774 | 39.921 | 78.133 | 36 | 1.10 | 0.28 |
| K | 1 | 2.522 | 13.028 | 40.414 | 78.383 | 51 | 1.58 | 0.40 |
| K | 1 | 2.620 | 12.686 | 40.331 | 78.341 | 49 | 1.50 | 0.38 |
| K | 1 | 2.677 | 13.340 | 40.428 | 78.390 | 52 | 1.59 | 0.40 |
| K | 1 | 2.634 | 13.686 | 40.533 | 78.444 | 55 | 1.69 | 0.43 |
| K | 1 | 2.715 | 13.247 | 40.403 | 78.377 | 51 | 1.57 | 0.40 |
| K | 1 | 2.630 | 11.947 | 40.164 | 78.256 | 44 | 1.34 | 0.34 |
| Zn | 1 | 1.969 | 19.164 | 42.555 | 79.498 | 203 | 2.20 | 0.57 |
| Zn | 1 | 1.919 | 18.593 | 42.416 | 79.431 | 196 | 2.12 | 0.55 |
| Zn | 1 | 1.959 | 17.667 | 42.144 | 79.289 | 182 | 1.96 | 0.50 |
| Sn | 1 | 2.033 | 11.756 | 40.758 | 78.578 | 195 | 0.64 | 0.17 |
| Sn | 1 | 2.115 | 14.016 | 41.091 | 78.744 | 226 | 0.75 | 0.19 |
| Sn | 1 | 2.024 | 11.513 | 40.837 | 78.626 | 204 | 0.67 | 0.17 |
| Sn | 1 | 2.065 | 11.464 | 40.620 | 78.505 | 181 | 0.60 | 0.15 |
| Sn | 1 | 2.040 | 11.362 | 40.715 | 78.559 | 191 | 0.63 | 0.16 |

### Ordering F3-1

The phonons are the learned potential's, from a supercell of 2760 atoms and a mesh of 8×8×4 wave vectors. Distances are those of its static structure, with no thermal expansion.

#### Near contacts

Each row is a set of contacts that symmetry makes equal, in the first shell of its two elements. Two elements are listed if their shortest distance is within 1.25 times the larger of their nearest-neighbour distances. A shell ends at the widest gap in their distances that begins within 1.35 times the shortest. σ² is in Å². The last column is the share of the two atoms' separate motion at 300 K that their moving together removes.

| Pair | Length (Å) | In the primitive cell | σ² at 20 K | σ² at 100 K | σ² at 200 K | σ² at 300 K | σ² at 450 K | σ² at 600 K | Correlation |
| --- | --- | --- | --- | --- | --- | --- | --- | --- | --- |
| Mg–F | 1.921 | 1 | 0.0033 | 0.0033 | 0.0037 | 0.0043 | 0.0055 | 0.0069 | 68% |
| Mg–F | 1.922 | 1 | 0.0033 | 0.0033 | 0.0037 | 0.0043 | 0.0056 | 0.0070 | 67% |
| Mg–F | 1.926 | 1 | 0.0035 | 0.0035 | 0.0038 | 0.0045 | 0.0059 | 0.0073 | 77% |
| Mg–F | 1.933 | 1 | 0.0034 | 0.0034 | 0.0038 | 0.0045 | 0.0058 | 0.0073 | 69% |
| Mg–F | 1.939 | 1 | 0.0037 | 0.0037 | 0.0041 | 0.0049 | 0.0064 | 0.0081 | 76% |
| Mg–F | 1.945 | 1 | 0.0035 | 0.0036 | 0.0040 | 0.0048 | 0.0063 | 0.0079 | 67% |
| Mg–F | 1.948 | 1 | 0.0034 | 0.0035 | 0.0040 | 0.0048 | 0.0062 | 0.0078 | 73% |
| Mg–F | 1.952 | 1 | 0.0038 | 0.0039 | 0.0045 | 0.0054 | 0.0071 | 0.0090 | 77% |
| Mg–F | 1.973 | 1 | 0.0037 | 0.0038 | 0.0045 | 0.0054 | 0.0072 | 0.0092 | 73% |
| Mg–F | 1.980 | 1 | 0.0037 | 0.0038 | 0.0045 | 0.0054 | 0.0072 | 0.0092 | 70% |
| Mg–F | 1.980 | 1 | 0.0038 | 0.0039 | 0.0045 | 0.0054 | 0.0072 | 0.0091 | 61% |
| Mg–F | 1.982 | 1 | 0.0039 | 0.0041 | 0.0048 | 0.0059 | 0.0078 | 0.0100 | 70% |
| Mg–F | 1.986 | 1 | 0.0039 | 0.0040 | 0.0046 | 0.0056 | 0.0075 | 0.0095 | 61% |
| Mg–F | 1.987 | 1 | 0.0039 | 0.0040 | 0.0046 | 0.0056 | 0.0075 | 0.0095 | 61% |
| Mg–F | 1.993 | 1 | 0.0039 | 0.0040 | 0.0047 | 0.0057 | 0.0077 | 0.0098 | 59% |
| Mg–F | 1.995 | 1 | 0.0039 | 0.0041 | 0.0047 | 0.0058 | 0.0078 | 0.0099 | 60% |
| Mg–F | 2.007 | 1 | 0.0041 | 0.0042 | 0.0050 | 0.0062 | 0.0084 | 0.0107 | 57% |
| Mg–F | 2.009 | 1 | 0.0041 | 0.0043 | 0.0051 | 0.0063 | 0.0084 | 0.0108 | 58% |
| Mg–F | 2.010 | 1 | 0.0041 | 0.0043 | 0.0051 | 0.0063 | 0.0085 | 0.0108 | 58% |
| Mg–F | 2.017 | 1 | 0.0042 | 0.0044 | 0.0052 | 0.0065 | 0.0087 | 0.0112 | 57% |
| Mg–F | 2.031 | 1 | 0.0043 | 0.0046 | 0.0055 | 0.0069 | 0.0094 | 0.0120 | 55% |
| Mg–F | 2.041 | 1 | 0.0045 | 0.0047 | 0.0057 | 0.0072 | 0.0099 | 0.0127 | 53% |
| Mg–F | 2.043 | 1 | 0.0044 | 0.0047 | 0.0057 | 0.0073 | 0.0100 | 0.0128 | 52% |
| Mg–F | 2.065 | 1 | 0.0051 | 0.0055 | 0.0071 | 0.0092 | 0.0129 | 0.0167 | 57% |
| K–F | 2.518 | 1 | 0.0049 | 0.0056 | 0.0078 | 0.0106 | 0.0150 | 0.0196 | 65% |
| K–F | 2.575 | 1 | 0.0059 | 0.0066 | 0.0094 | 0.0129 | 0.0185 | 0.0243 | 54% |
| K–F | 2.580 | 1 | 0.0060 | 0.0072 | 0.0106 | 0.0147 | 0.0212 | 0.0279 | 65% |
| K–F | 2.617 | 1 | 0.0065 | 0.0081 | 0.0124 | 0.0175 | 0.0254 | 0.0334 | 58% |
| K–F | 2.626 | 1 | 0.0065 | 0.0077 | 0.0115 | 0.0160 | 0.0231 | 0.0304 | 44% |
| K–F | 2.626 | 1 | 0.0063 | 0.0076 | 0.0114 | 0.0158 | 0.0229 | 0.0301 | 53% |
| K–F | 2.627 | 1 | 0.0069 | 0.0086 | 0.0132 | 0.0186 | 0.0271 | 0.0357 | 55% |
| K–F | 2.628 | 1 | 0.0071 | 0.0096 | 0.0153 | 0.0217 | 0.0318 | 0.0420 | 54% |
| K–F | 2.638 | 1 | 0.0069 | 0.0084 | 0.0127 | 0.0178 | 0.0259 | 0.0341 | 51% |
| K–F | 2.643 | 1 | 0.0062 | 0.0074 | 0.0111 | 0.0154 | 0.0222 | 0.0292 | 54% |
| K–F | 2.643 | 1 | 0.0068 | 0.0084 | 0.0129 | 0.0181 | 0.0263 | 0.0347 | 52% |
| K–F | 2.661 | 1 | 0.0071 | 0.0087 | 0.0133 | 0.0188 | 0.0273 | 0.0360 | 50% |
| K–F | 2.663 | 1 | 0.0062 | 0.0076 | 0.0115 | 0.0161 | 0.0233 | 0.0307 | 47% |
| K–F | 2.669 | 1 | 0.0074 | 0.0093 | 0.0145 | 0.0205 | 0.0299 | 0.0394 | 48% |
| K–F | 2.672 | 1 | 0.0073 | 0.0091 | 0.0142 | 0.0200 | 0.0291 | 0.0384 | 48% |
| K–F | 2.679 | 1 | 0.0069 | 0.0086 | 0.0131 | 0.0185 | 0.0268 | 0.0354 | 37% |
| K–F | 2.683 | 1 | 0.0066 | 0.0085 | 0.0133 | 0.0187 | 0.0272 | 0.0358 | 43% |
| K–F | 2.687 | 1 | 0.0069 | 0.0088 | 0.0137 | 0.0193 | 0.0281 | 0.0371 | 34% |
| K–F | 2.697 | 1 | 0.0076 | 0.0097 | 0.0153 | 0.0217 | 0.0316 | 0.0418 | 40% |
| K–F | 2.699 | 1 | 0.0074 | 0.0091 | 0.0141 | 0.0198 | 0.0289 | 0.0381 | 40% |
| K–F | 2.702 | 1 | 0.0083 | 0.0108 | 0.0173 | 0.0247 | 0.0362 | 0.0479 | 41% |
| K–F | 2.707 | 1 | 0.0072 | 0.0089 | 0.0137 | 0.0193 | 0.0281 | 0.0371 | 36% |
| K–F | 2.710 | 1 | 0.0071 | 0.0089 | 0.0137 | 0.0193 | 0.0282 | 0.0371 | 41% |
| K–F | 2.710 | 1 | 0.0070 | 0.0085 | 0.0130 | 0.0183 | 0.0266 | 0.0350 | 42% |
| K–F | 2.716 | 1 | 0.0069 | 0.0086 | 0.0133 | 0.0186 | 0.0271 | 0.0357 | 37% |
| K–F | 2.716 | 1 | 0.0079 | 0.0102 | 0.0162 | 0.0230 | 0.0336 | 0.0445 | 36% |
| K–F | 2.716 | 1 | 0.0074 | 0.0090 | 0.0140 | 0.0197 | 0.0287 | 0.0378 | 37% |
| K–F | 2.719 | 1 | 0.0072 | 0.0090 | 0.0139 | 0.0196 | 0.0285 | 0.0376 | 39% |
| K–F | 2.722 | 1 | 0.0071 | 0.0099 | 0.0160 | 0.0228 | 0.0333 | 0.0441 | 45% |
| K–F | 2.727 | 1 | 0.0078 | 0.0101 | 0.0161 | 0.0228 | 0.0334 | 0.0441 | 35% |
| K–F | 2.740 | 1 | 0.0072 | 0.0088 | 0.0135 | 0.0190 | 0.0276 | 0.0364 | 35% |
| K–F | 2.741 | 1 | 0.0077 | 0.0099 | 0.0157 | 0.0222 | 0.0325 | 0.0429 | 41% |
| K–F | 2.742 | 1 | 0.0075 | 0.0096 | 0.0151 | 0.0213 | 0.0311 | 0.0411 | 37% |
| K–F | 2.742 | 1 | 0.0078 | 0.0098 | 0.0155 | 0.0220 | 0.0322 | 0.0425 | 33% |
| K–F | 2.744 | 1 | 0.0087 | 0.0116 | 0.0190 | 0.0273 | 0.0400 | 0.0530 | 33% |
| K–F | 2.745 | 1 | 0.0081 | 0.0104 | 0.0167 | 0.0238 | 0.0349 | 0.0461 | 39% |
| K–F | 2.747 | 1 | 0.0076 | 0.0096 | 0.0152 | 0.0215 | 0.0314 | 0.0415 | 28% |
| K–F | 2.747 | 1 | 0.0074 | 0.0095 | 0.0151 | 0.0213 | 0.0311 | 0.0411 | 34% |
| K–F | 2.748 | 1 | 0.0072 | 0.0093 | 0.0145 | 0.0205 | 0.0299 | 0.0395 | 30% |
| K–F | 2.748 | 1 | 0.0074 | 0.0092 | 0.0142 | 0.0201 | 0.0293 | 0.0387 | 34% |
| K–F | 2.750 | 1 | 0.0076 | 0.0099 | 0.0157 | 0.0223 | 0.0326 | 0.0430 | 29% |
| K–F | 2.750 | 1 | 0.0073 | 0.0091 | 0.0141 | 0.0199 | 0.0291 | 0.0383 | 31% |
| K–F | 2.751 | 1 | 0.0075 | 0.0096 | 0.0151 | 0.0214 | 0.0313 | 0.0413 | 39% |
| K–F | 2.752 | 1 | 0.0081 | 0.0109 | 0.0176 | 0.0252 | 0.0369 | 0.0488 | 26% |
| K–F | 2.753 | 1 | 0.0081 | 0.0104 | 0.0167 | 0.0237 | 0.0348 | 0.0459 | 33% |
| K–F | 2.754 | 1 | 0.0075 | 0.0094 | 0.0147 | 0.0208 | 0.0304 | 0.0401 | 33% |
| K–F | 2.756 | 1 | 0.0073 | 0.0092 | 0.0143 | 0.0202 | 0.0295 | 0.0389 | 33% |
| K–F | 2.758 | 1 | 0.0078 | 0.0099 | 0.0158 | 0.0224 | 0.0327 | 0.0433 | 33% |
| K–F | 2.759 | 1 | 0.0072 | 0.0091 | 0.0141 | 0.0200 | 0.0291 | 0.0384 | 32% |
| K–F | 2.760 | 1 | 0.0085 | 0.0118 | 0.0195 | 0.0279 | 0.0410 | 0.0543 | 35% |
| K–F | 2.762 | 1 | 0.0074 | 0.0093 | 0.0145 | 0.0204 | 0.0298 | 0.0393 | 32% |
| K–F | 2.772 | 1 | 0.0097 | 0.0137 | 0.0231 | 0.0334 | 0.0493 | 0.0653 | 31% |
| K–F | 2.774 | 1 | 0.0075 | 0.0094 | 0.0148 | 0.0209 | 0.0305 | 0.0403 | 30% |
| K–F | 2.775 | 1 | 0.0078 | 0.0101 | 0.0161 | 0.0229 | 0.0335 | 0.0443 | 31% |
| K–F | 2.776 | 1 | 0.0076 | 0.0097 | 0.0153 | 0.0218 | 0.0318 | 0.0420 | 30% |
| K–F | 2.778 | 1 | 0.0085 | 0.0113 | 0.0183 | 0.0262 | 0.0385 | 0.0509 | 34% |
| K–F | 2.779 | 1 | 0.0088 | 0.0121 | 0.0200 | 0.0288 | 0.0423 | 0.0560 | 35% |
| K–F | 2.780 | 1 | 0.0078 | 0.0101 | 0.0160 | 0.0228 | 0.0334 | 0.0441 | 32% |
| K–F | 2.785 | 1 | 0.0078 | 0.0106 | 0.0170 | 0.0243 | 0.0356 | 0.0470 | 27% |
| K–F | 2.786 | 1 | 0.0087 | 0.0121 | 0.0200 | 0.0288 | 0.0423 | 0.0560 | 32% |
| K–F | 2.791 | 1 | 0.0077 | 0.0099 | 0.0157 | 0.0223 | 0.0326 | 0.0431 | 23% |
| K–F | 2.792 | 1 | 0.0079 | 0.0103 | 0.0165 | 0.0235 | 0.0344 | 0.0455 | 28% |
| K–F | 2.795 | 1 | 0.0080 | 0.0107 | 0.0173 | 0.0246 | 0.0361 | 0.0477 | 28% |
| K–F | 2.798 | 1 | 0.0080 | 0.0105 | 0.0170 | 0.0242 | 0.0354 | 0.0468 | 28% |
| K–F | 2.799 | 1 | 0.0099 | 0.0144 | 0.0244 | 0.0353 | 0.0521 | 0.0691 | 24% |
| K–F | 2.799 | 1 | 0.0078 | 0.0105 | 0.0169 | 0.0241 | 0.0353 | 0.0467 | 20% |
| K–F | 2.806 | 1 | 0.0079 | 0.0103 | 0.0165 | 0.0235 | 0.0344 | 0.0454 | 28% |
| K–F | 2.810 | 1 | 0.0089 | 0.0128 | 0.0215 | 0.0309 | 0.0455 | 0.0603 | 33% |
| K–F | 2.811 | 1 | 0.0079 | 0.0105 | 0.0168 | 0.0240 | 0.0351 | 0.0464 | 25% |
| K–F | 2.813 | 1 | 0.0082 | 0.0111 | 0.0181 | 0.0259 | 0.0380 | 0.0502 | 18% |
| K–F | 2.814 | 1 | 0.0080 | 0.0105 | 0.0168 | 0.0239 | 0.0350 | 0.0463 | 27% |
| K–F | 2.823 | 1 | 0.0094 | 0.0138 | 0.0233 | 0.0336 | 0.0496 | 0.0657 | 27% |
| K–F | 2.824 | 1 | 0.0092 | 0.0131 | 0.0220 | 0.0317 | 0.0467 | 0.0619 | 29% |
| K–F | 2.828 | 1 | 0.0091 | 0.0132 | 0.0221 | 0.0319 | 0.0470 | 0.0623 | 31% |
| K–F | 2.829 | 1 | 0.0087 | 0.0118 | 0.0194 | 0.0278 | 0.0409 | 0.0541 | 22% |
| K–F | 2.832 | 1 | 0.0077 | 0.0099 | 0.0158 | 0.0224 | 0.0328 | 0.0433 | 25% |
| K–F | 2.837 | 1 | 0.0096 | 0.0144 | 0.0246 | 0.0357 | 0.0527 | 0.0698 | 22% |
| K–F | 2.841 | 1 | 0.0077 | 0.0102 | 0.0163 | 0.0232 | 0.0339 | 0.0449 | 24% |
| K–F | 2.845 | 1 | 0.0096 | 0.0143 | 0.0244 | 0.0353 | 0.0520 | 0.0690 | 22% |
| K–F | 2.846 | 1 | 0.0082 | 0.0113 | 0.0186 | 0.0266 | 0.0390 | 0.0516 | 20% |
| K–F | 2.846 | 1 | 0.0091 | 0.0131 | 0.0219 | 0.0316 | 0.0465 | 0.0616 | 10% |
| K–F | 2.851 | 1 | 0.0080 | 0.0104 | 0.0167 | 0.0239 | 0.0349 | 0.0462 | 16% |
| K–F | 2.852 | 1 | 0.0083 | 0.0113 | 0.0184 | 0.0263 | 0.0386 | 0.0510 | 13% |
| K–F | 2.860 | 1 | 0.0093 | 0.0143 | 0.0244 | 0.0353 | 0.0521 | 0.0691 | 28% |
| K–F | 2.863 | 1 | 0.0110 | 0.0181 | 0.0318 | 0.0465 | 0.0688 | 0.0914 | 8% |
| K–F | 2.874 | 1 | 0.0108 | 0.0178 | 0.0313 | 0.0456 | 0.0676 | 0.0897 | 18% |
| K–F | 2.874 | 1 | 0.0086 | 0.0124 | 0.0207 | 0.0298 | 0.0439 | 0.0581 | 18% |
| K–F | 2.876 | 1 | 0.0081 | 0.0109 | 0.0178 | 0.0254 | 0.0373 | 0.0493 | 21% |
| K–F | 2.880 | 1 | 0.0081 | 0.0110 | 0.0179 | 0.0256 | 0.0375 | 0.0496 | 20% |
| K–F | 2.882 | 1 | 0.0085 | 0.0121 | 0.0200 | 0.0287 | 0.0422 | 0.0559 | 14% |
| K–F | 2.884 | 1 | 0.0095 | 0.0140 | 0.0238 | 0.0344 | 0.0507 | 0.0672 | 16% |
| K–F | 2.891 | 1 | 0.0087 | 0.0119 | 0.0196 | 0.0281 | 0.0413 | 0.0546 | 18% |
| K–F | 2.893 | 1 | 0.0081 | 0.0106 | 0.0172 | 0.0245 | 0.0359 | 0.0474 | 14% |
| K–F | 2.895 | 1 | 0.0088 | 0.0132 | 0.0222 | 0.0320 | 0.0472 | 0.0625 | 16% |
| K–F | 2.895 | 1 | 0.0121 | 0.0220 | 0.0396 | 0.0581 | 0.0864 | 0.1147 | 17% |
| K–F | 2.897 | 1 | 0.0088 | 0.0122 | 0.0202 | 0.0290 | 0.0427 | 0.0565 | 16% |
| K–F | 2.902 | 1 | 0.0102 | 0.0157 | 0.0272 | 0.0395 | 0.0584 | 0.0774 | 19% |
| K–F | 2.903 | 1 | 0.0100 | 0.0158 | 0.0273 | 0.0396 | 0.0585 | 0.0777 | 5% |
| K–F | 2.915 | 1 | 0.0085 | 0.0120 | 0.0199 | 0.0286 | 0.0420 | 0.0556 | 7% |
| K–F | 2.926 | 1 | 0.0096 | 0.0144 | 0.0246 | 0.0356 | 0.0526 | 0.0697 | 18% |
| K–F | 2.927 | 1 | 0.0123 | 0.0229 | 0.0415 | 0.0610 | 0.0906 | 0.1204 | 13% |
| K–F | 2.968 | 1 | 0.0096 | 0.0141 | 0.0240 | 0.0348 | 0.0513 | 0.0680 | 13% |
| K–F | 2.971 | 1 | 0.0110 | 0.0181 | 0.0319 | 0.0466 | 0.0690 | 0.0916 | −4% |
| K–F | 2.975 | 1 | 0.0096 | 0.0142 | 0.0242 | 0.0350 | 0.0517 | 0.0685 | 13% |
| K–F | 2.977 | 1 | 0.0097 | 0.0149 | 0.0257 | 0.0372 | 0.0550 | 0.0729 | 15% |
| K–F | 2.981 | 1 | 0.0115 | 0.0197 | 0.0350 | 0.0512 | 0.0759 | 0.1009 | 3% |
| K–F | 2.986 | 1 | 0.0112 | 0.0179 | 0.0315 | 0.0460 | 0.0681 | 0.0904 | 0% |
| K–F | 3.001 | 1 | 0.0099 | 0.0160 | 0.0277 | 0.0403 | 0.0596 | 0.0791 | 5% |
| K–F | 3.002 | 1 | 0.0090 | 0.0129 | 0.0216 | 0.0311 | 0.0458 | 0.0606 | 1% |
| K–F | 3.002 | 1 | 0.0099 | 0.0152 | 0.0262 | 0.0381 | 0.0563 | 0.0746 | 7% |
| K–F | 3.005 | 1 | 0.0086 | 0.0125 | 0.0208 | 0.0299 | 0.0440 | 0.0583 | 3% |
| K–F | 3.035 | 1 | 0.0132 | 0.0239 | 0.0434 | 0.0639 | 0.0949 | 0.1262 | −11% |
| K–F | 3.038 | 1 | 0.0119 | 0.0210 | 0.0376 | 0.0551 | 0.0818 | 0.1087 | 0% |
| K–F | 3.046 | 1 | 0.0111 | 0.0193 | 0.0344 | 0.0503 | 0.0746 | 0.0991 | 0% |
| K–F | 3.047 | 1 | 0.0088 | 0.0127 | 0.0212 | 0.0306 | 0.0450 | 0.0597 | 1% |
| K–F | 3.063 | 1 | 0.0108 | 0.0178 | 0.0312 | 0.0455 | 0.0674 | 0.0895 | −1% |
| K–F | 3.063 | 1 | 0.0085 | 0.0122 | 0.0202 | 0.0291 | 0.0427 | 0.0566 | 2% |
| K–F | 3.077 | 1 | 0.0097 | 0.0152 | 0.0262 | 0.0381 | 0.0563 | 0.0746 | 10% |
| K–F | 3.089 | 1 | 0.0099 | 0.0153 | 0.0263 | 0.0382 | 0.0565 | 0.0749 | 4% |
| K–F | 3.142 | 1 | 0.0107 | 0.0177 | 0.0311 | 0.0454 | 0.0672 | 0.0892 | 3% |
| K–F | 3.171 | 1 | 0.0109 | 0.0188 | 0.0333 | 0.0487 | 0.0722 | 0.0959 | −2% |
| K–F | 3.251 | 1 | 0.0156 | 0.0358 | 0.0673 | 0.0996 | 0.1485 | 0.1976 | −2% |
| K–F | 3.272 | 1 | 0.0097 | 0.0157 | 0.0272 | 0.0395 | 0.0584 | 0.0774 | 5% |
| K–F | 3.326 | 1 | 0.0098 | 0.0160 | 0.0278 | 0.0404 | 0.0597 | 0.0792 | 5% |
| Zn–F | 1.925 | 1 | 0.0027 | 0.0028 | 0.0031 | 0.0037 | 0.0049 | 0.0061 | 83% |
| Zn–F | 1.945 | 1 | 0.0029 | 0.0030 | 0.0034 | 0.0041 | 0.0055 | 0.0069 | 82% |
| Zn–F | 1.966 | 1 | 0.0029 | 0.0030 | 0.0035 | 0.0044 | 0.0059 | 0.0075 | 68% |
| Zn–F | 1.971 | 1 | 0.0029 | 0.0031 | 0.0036 | 0.0045 | 0.0061 | 0.0078 | 67% |
| Zn–F | 1.975 | 1 | 0.0029 | 0.0031 | 0.0037 | 0.0046 | 0.0062 | 0.0079 | 67% |
| Zn–F | 1.987 | 1 | 0.0030 | 0.0032 | 0.0039 | 0.0049 | 0.0067 | 0.0086 | 75% |
| Zn–F | 1.993 | 1 | 0.0031 | 0.0033 | 0.0040 | 0.0050 | 0.0068 | 0.0088 | 64% |
| Zn–F | 2.026 | 1 | 0.0032 | 0.0034 | 0.0042 | 0.0054 | 0.0074 | 0.0096 | 61% |
| Zn–F | 2.028 | 1 | 0.0033 | 0.0037 | 0.0047 | 0.0061 | 0.0084 | 0.0109 | 69% |
| Zn–F | 2.046 | 1 | 0.0034 | 0.0036 | 0.0046 | 0.0060 | 0.0083 | 0.0107 | 57% |
| Zn–F | 2.058 | 1 | 0.0035 | 0.0038 | 0.0049 | 0.0063 | 0.0088 | 0.0114 | 56% |
| Zn–F | 2.059 | 1 | 0.0035 | 0.0038 | 0.0048 | 0.0063 | 0.0087 | 0.0113 | 57% |
| Zn–F | 2.059 | 1 | 0.0034 | 0.0038 | 0.0049 | 0.0063 | 0.0088 | 0.0114 | 57% |
| Zn–F | 2.063 | 1 | 0.0035 | 0.0038 | 0.0050 | 0.0065 | 0.0091 | 0.0117 | 56% |
| Zn–F | 2.074 | 1 | 0.0036 | 0.0040 | 0.0052 | 0.0069 | 0.0096 | 0.0124 | 53% |
| Zn–F | 2.075 | 1 | 0.0036 | 0.0040 | 0.0053 | 0.0070 | 0.0098 | 0.0127 | 54% |
| Zn–F | 2.099 | 1 | 0.0051 | 0.0063 | 0.0094 | 0.0130 | 0.0188 | 0.0248 | 57% |
| Zn–F | 2.314 | 1 | 0.0070 | 0.0124 | 0.0215 | 0.0313 | 0.0461 | 0.0612 | 2% |
| Sn–F | 2.025 | 1 | 0.0023 | 0.0024 | 0.0027 | 0.0033 | 0.0043 | 0.0054 | 91% |
| Sn–F | 2.034 | 1 | 0.0024 | 0.0025 | 0.0028 | 0.0034 | 0.0045 | 0.0057 | 93% |
| Sn–F | 2.039 | 1 | 0.0024 | 0.0026 | 0.0030 | 0.0036 | 0.0048 | 0.0061 | 89% |
| Sn–F | 2.044 | 1 | 0.0025 | 0.0026 | 0.0030 | 0.0037 | 0.0050 | 0.0063 | 93% |
| Sn–F | 2.063 | 1 | 0.0026 | 0.0028 | 0.0033 | 0.0041 | 0.0056 | 0.0071 | 86% |
| Sn–F | 2.065 | 1 | 0.0026 | 0.0027 | 0.0032 | 0.0039 | 0.0053 | 0.0067 | 90% |
| Sn–F | 2.092 | 1 | 0.0029 | 0.0031 | 0.0038 | 0.0049 | 0.0067 | 0.0086 | 88% |
| Sn–F | 2.104 | 1 | 0.0031 | 0.0033 | 0.0042 | 0.0054 | 0.0074 | 0.0095 | 78% |
| Sn–F | 2.122 | 1 | 0.0030 | 0.0033 | 0.0041 | 0.0053 | 0.0073 | 0.0094 | 83% |
| Sn–F | 2.150 | 1 | 0.0027 | 0.0030 | 0.0037 | 0.0047 | 0.0064 | 0.0082 | 74% |
| Sn–F | 2.153 | 1 | 0.0035 | 0.0039 | 0.0052 | 0.0070 | 0.0098 | 0.0127 | 81% |
| Sn–F | 2.172 | 1 | 0.0028 | 0.0030 | 0.0038 | 0.0049 | 0.0068 | 0.0087 | 68% |
| Sn–F | 2.182 | 1 | 0.0028 | 0.0031 | 0.0040 | 0.0052 | 0.0071 | 0.0092 | 65% |
| Sn–F | 2.202 | 1 | 0.0030 | 0.0033 | 0.0043 | 0.0056 | 0.0078 | 0.0101 | 63% |
| Sn–F | 2.216 | 1 | 0.0037 | 0.0046 | 0.0066 | 0.0089 | 0.0127 | 0.0167 | 65% |
| Sn–F | 2.268 | 1 | 0.0046 | 0.0064 | 0.0101 | 0.0142 | 0.0206 | 0.0271 | 53% |
| Sn–F | 2.286 | 1 | 0.0048 | 0.0061 | 0.0092 | 0.0129 | 0.0187 | 0.0246 | 72% |
| Sn–F | 2.341 | 1 | 0.0050 | 0.0070 | 0.0111 | 0.0157 | 0.0228 | 0.0301 | 56% |
| Sn–F | 2.425 | 1 | 0.0061 | 0.0098 | 0.0167 | 0.0241 | 0.0355 | 0.0470 | 30% |
| Sn–F | 2.445 | 1 | 0.0059 | 0.0086 | 0.0142 | 0.0203 | 0.0297 | 0.0393 | 56% |
| Sn–F | 2.473 | 1 | 0.0068 | 0.0101 | 0.0170 | 0.0245 | 0.0361 | 0.0478 | 53% |

Where a shell is narrow, a measurement sees its thermal σ² and the static variance of its lengths added together. By kind, and split at any gap of over 0.2 Å, these are:

| Pair | Contacts in the primitive cell | Mean length (Å) | Static variance (Å²) | Thermal σ² at 20 K (Å²) | At 300 K | Range of lengths (Å) | Range of σ² at 300 K |
| --- | --- | --- | --- | --- | --- | --- | --- |
| Mg–F | 24 | 1.983 | 0.0016 | 0.0039 | 0.0058 | 1.921 to 2.065 | 0.0043 to 0.0092 |
| K–F | 124 | 2.824 | 0.0211 | 0.0085 | 0.0286 | 2.518 to 3.326 | 0.0106 to 0.0996 |
| Zn–F from 1.93 Å | 17 | 2.021 | 0.0025 | 0.0033 | 0.0059 | 1.925 to 2.099 | 0.0037 to 0.0130 |
| Zn–F from 2.31 Å | 1 | 2.314 | 0.0000 | 0.0070 | 0.0313 | 2.314 to 2.314 | 0.0313 to 0.0313 |
| Sn–F | 21 | 2.186 | 0.0186 | 0.0036 | 0.0088 | 2.025 to 2.473 | 0.0033 to 0.0245 |

#### Pair distribution

Every pair within 13.5 Å adds a Gaussian of variance σ² at its distance. With ρᵢⱼ(r) the pairs of two elements per Å and per atom, each counted from both of its atoms, ρ the atoms per Å³ and w an element's weight, G(r) = Σ wᵢ·wⱼ·ρᵢⱼ(r)/(⟨w⟩²·r) − 4πr·ρ. Here ρ = 1/15.405. For X-rays w is taken as the atomic number, and for neutrons it is the natural element's scattering length in pymatgen's table. At 300 K, in 1/Å²:

| r (Å) | X-rays | neutrons |
| --- | --- | --- |
| 1.20 | −0.98 | −0.98 |
| 1.30 | −1.06 | −1.06 |
| 1.40 | −1.14 | −1.14 |
| 1.50 | −1.22 | −1.22 |
| 1.60 | −1.31 | −1.31 |
| 1.70 | −1.38 | −1.38 |
| 1.80 | −1.33 | −1.21 |
| 1.90 | −0.21 | 0.65 |
| 2.00 | 1.68 | 2.52 |
| 2.10 | 1.28 | 1.16 |
| 2.20 | −0.22 | −0.56 |
| 2.30 | −1.10 | −1.29 |
| 2.40 | −1.23 | −1.26 |
| 2.50 | −0.84 | −0.57 |
| 2.60 | −0.04 | 0.93 |
| 2.70 | 0.87 | 3.11 |
| 2.80 | 1.16 | 4.32 |
| 2.90 | 0.41 | 3.03 |
| 3.00 | −0.70 | 0.70 |
| 3.10 | −1.46 | −0.91 |
| 3.20 | −1.59 | −1.58 |
| 3.30 | −0.84 | −1.52 |
| 3.40 | 0.46 | −1.15 |
| 3.50 | 0.94 | −1.11 |
| 3.60 | 0.30 | −1.45 |
| 3.70 | −0.03 | −1.59 |
| 3.80 | 0.17 | −1.28 |
| 3.90 | 0.45 | −0.67 |
| 4.00 | 0.75 | −0.27 |
| 4.10 | 0.29 | −0.55 |
| 4.20 | −0.38 | −0.85 |
| 4.30 | −0.18 | −0.32 |
| 4.40 | 0.48 | 0.78 |
| 4.50 | 0.93 | 1.62 |
| 4.60 | 0.99 | 1.82 |
| 4.70 | 1.08 | 2.04 |
| 4.80 | 1.24 | 2.44 |
| 4.90 | 0.91 | 2.28 |
| 5.00 | −0.04 | 1.23 |
| 5.10 | −1.13 | −0.23 |
| 5.20 | −1.89 | −1.42 |
| 5.30 | −2.16 | −2.04 |
| 5.40 | −1.99 | −2.02 |
| 5.50 | −1.44 | −1.41 |
| 5.60 | −0.55 | −0.46 |
| 5.70 | 0.16 | 0.12 |
| 5.80 | 0.32 | 0.13 |
| 5.90 | 0.56 | 0.25 |
| 6.00 | 0.79 | 0.64 |
| 6.10 | 0.49 | 0.82 |
| 6.20 | 0.15 | 0.86 |
| 6.30 | 0.18 | 0.97 |
| 6.40 | 0.41 | 0.82 |
| 6.50 | 0.79 | 0.32 |
| 6.60 | 1.25 | −0.20 |
| 6.70 | 1.35 | −0.60 |
| 6.80 | 0.88 | −0.97 |
| 6.90 | 0.24 | −1.21 |
| 7.00 | −0.23 | −1.11 |
| 7.10 | −0.21 | −0.39 |
| 7.20 | 0.30 | 0.85 |
| 7.30 | 0.72 | 1.84 |
| 7.40 | 0.70 | 2.12 |
| 7.50 | 0.30 | 1.68 |
| 7.60 | −0.50 | 0.54 |
| 7.70 | −1.52 | −0.97 |
| 7.80 | −2.25 | −2.18 |
| 7.90 | −2.22 | −2.56 |
| 8.00 | −1.43 | −2.01 |

#### Kinetic energies and isotopes

An atom's kinetic energy K is half of its share of every mode's energy, and its mean force constant is its mass times its mean square angular frequency. K exceeds the classical 3kT/2 by an amount that, when hot, goes as the force constant over the mass, so among one element's sites the stiffest draws the heavy isotopes most. Modes too soft to count elsewhere are given their classical energy here. For a nominal isotope one unit heavier than the element's mean mass m, whether or not it has one, ln β = (K/kT − 3/2)/(m + 1), to first order in the mass. For the first site below at 300 K that is (44.601/25.852 − 1.5)/(19.00 + 1) = 11.26×10⁻³. Between two phases at equilibrium the difference of their 1000 ln β is the vibrational part of the fractionation, per thousand. In the heaviest elements the nucleus's size matters more.

| Element | Atoms | Nearest neighbour (Å) | K at 20 K (meV) | K at 300 K | K at 600 K | Force constant (N/m) | 1000 ln β at 300 K | At 600 K |
| --- | --- | --- | --- | --- | --- | --- | --- | --- |
| F | 1 | 1.926 | 24.779 | 44.601 | 80.573 | 92 | 11.26 | 2.92 |
| F | 1 | 1.973 | 25.855 | 45.508 | 81.081 | 108 | 13.02 | 3.41 |
| F | 1 | 2.153 | 19.430 | 42.717 | 79.581 | 62 | 7.62 | 1.96 |
| F | 1 | 1.982 | 25.048 | 45.008 | 80.803 | 99 | 12.05 | 3.14 |
| F | 1 | 1.922 | 23.565 | 44.948 | 80.801 | 100 | 11.93 | 3.14 |
| F | 1 | 2.031 | 24.690 | 44.543 | 80.535 | 91 | 11.15 | 2.88 |
| F | 1 | 2.010 | 24.897 | 44.806 | 80.684 | 95 | 11.66 | 3.03 |
| F | 1 | 1.921 | 23.949 | 45.080 | 80.871 | 102 | 12.19 | 3.21 |
| F | 1 | 2.009 | 24.445 | 44.536 | 80.536 | 91 | 11.14 | 2.88 |
| F | 1 | 1.986 | 25.070 | 45.012 | 80.801 | 99 | 12.06 | 3.14 |
| F | 1 | 1.933 | 25.706 | 45.621 | 81.146 | 110 | 13.24 | 3.47 |
| F | 1 | 1.945 | 23.544 | 44.667 | 80.635 | 94 | 11.39 | 2.98 |
| F | 1 | 1.945 | 20.566 | 43.348 | 79.926 | 72 | 8.84 | 2.29 |
| F | 1 | 1.952 | 21.710 | 43.445 | 79.963 | 73 | 9.03 | 2.33 |
| F | 1 | 2.065 | 23.967 | 44.733 | 80.647 | 94 | 11.52 | 2.99 |
| F | 1 | 2.065 | 21.788 | 43.462 | 79.967 | 73 | 9.06 | 2.33 |
| F | 1 | 2.092 | 20.309 | 43.235 | 79.859 | 70 | 8.62 | 2.23 |
| F | 1 | 1.925 | 22.234 | 43.995 | 80.271 | 83 | 10.09 | 2.63 |
| F | 1 | 2.025 | 25.489 | 45.460 | 81.052 | 107 | 12.92 | 3.38 |
| F | 1 | 2.034 | 22.045 | 44.308 | 80.446 | 88 | 10.70 | 2.80 |
| F | 1 | 2.039 | 23.334 | 44.732 | 80.666 | 95 | 11.52 | 3.01 |
| F | 1 | 2.122 | 25.474 | 44.876 | 80.706 | 96 | 11.80 | 3.05 |
| F | 1 | 2.063 | 25.252 | 44.999 | 80.783 | 98 | 12.03 | 3.12 |
| F | 1 | 2.044 | 24.749 | 45.175 | 80.894 | 102 | 12.37 | 3.23 |
| F | 1 | 1.948 | 26.435 | 45.734 | 81.202 | 112 | 13.45 | 3.53 |
| F | 1 | 2.099 | 19.821 | 42.704 | 79.572 | 61 | 7.59 | 1.95 |
| F | 1 | 2.104 | 23.743 | 44.164 | 80.335 | 85 | 10.42 | 2.69 |
| F | 1 | 1.939 | 22.083 | 43.618 | 80.058 | 76 | 9.36 | 2.42 |
| F | 1 | 1.995 | 25.079 | 44.849 | 80.707 | 96 | 11.74 | 3.05 |
| F | 1 | 1.993 | 23.737 | 44.462 | 80.513 | 90 | 10.99 | 2.86 |
| F | 1 | 1.975 | 24.222 | 44.782 | 80.690 | 96 | 11.61 | 3.03 |
| F | 1 | 1.987 | 25.117 | 44.895 | 80.733 | 97 | 11.83 | 3.07 |
| F | 1 | 1.980 | 25.172 | 45.081 | 80.842 | 100 | 12.19 | 3.18 |
| F | 1 | 1.993 | 25.350 | 44.981 | 80.778 | 98 | 12.00 | 3.12 |
| F | 1 | 1.971 | 24.172 | 44.742 | 80.668 | 95 | 11.53 | 3.01 |
| F | 1 | 1.966 | 24.786 | 44.991 | 80.801 | 99 | 12.02 | 3.14 |
| Mg | 1 | 1.926 | 32.954 | 48.612 | 82.728 | 203 | 15.03 | 3.95 |
| Mg | 1 | 1.933 | 33.822 | 49.057 | 82.965 | 212 | 15.71 | 4.13 |
| Mg | 1 | 1.921 | 33.412 | 48.790 | 82.823 | 207 | 15.30 | 4.03 |
| Mg | 1 | 1.939 | 33.882 | 49.015 | 82.934 | 211 | 15.65 | 4.11 |
| K | 1 | 2.575 | 12.148 | 40.210 | 78.280 | 45 | 1.38 | 0.35 |
| K | 1 | 2.626 | 13.578 | 40.526 | 78.439 | 55 | 1.69 | 0.43 |
| K | 1 | 2.580 | 12.866 | 40.345 | 78.348 | 49 | 1.51 | 0.38 |
| K | 1 | 2.661 | 13.536 | 40.486 | 78.420 | 54 | 1.65 | 0.42 |
| K | 1 | 2.617 | 11.930 | 40.122 | 78.234 | 42 | 1.30 | 0.33 |
| K | 1 | 2.663 | 10.807 | 39.925 | 78.135 | 36 | 1.11 | 0.28 |
| K | 1 | 2.518 | 13.029 | 40.414 | 78.383 | 51 | 1.58 | 0.40 |
| K | 1 | 2.626 | 12.541 | 40.295 | 78.323 | 48 | 1.46 | 0.37 |
| K | 1 | 2.707 | 13.251 | 40.404 | 78.377 | 51 | 1.57 | 0.40 |
| K | 1 | 2.672 | 13.506 | 40.479 | 78.416 | 53 | 1.64 | 0.41 |
| K | 1 | 2.740 | 13.151 | 40.376 | 78.364 | 50 | 1.54 | 0.39 |
| K | 1 | 2.628 | 11.919 | 40.154 | 78.251 | 43 | 1.33 | 0.34 |
| Zn | 1 | 1.945 | 18.516 | 42.325 | 79.378 | 191 | 2.07 | 0.53 |
| Zn | 1 | 1.925 | 18.676 | 42.439 | 79.442 | 198 | 2.13 | 0.55 |
| Zn | 1 | 1.966 | 17.987 | 42.277 | 79.359 | 189 | 2.04 | 0.53 |
| Sn | 1 | 2.034 | 11.758 | 40.763 | 78.581 | 195 | 0.64 | 0.17 |
| Sn | 1 | 2.104 | 13.972 | 41.086 | 78.742 | 225 | 0.75 | 0.19 |
| Sn | 1 | 2.025 | 11.502 | 40.842 | 78.629 | 205 | 0.67 | 0.17 |
| Sn | 1 | 2.063 | 11.517 | 40.634 | 78.513 | 182 | 0.60 | 0.15 |
| Sn | 1 | 2.039 | 11.320 | 40.705 | 78.554 | 190 | 0.62 | 0.16 |

### Ordering S149

The phonons are the learned potential's, from a supercell of 2760 atoms and a mesh of 8×8×4 wave vectors. Distances are those of its static structure, with no thermal expansion.

#### Near contacts

Each row is a set of contacts that symmetry makes equal, in the first shell of its two elements. Two elements are listed if their shortest distance is within 1.25 times the larger of their nearest-neighbour distances. A shell ends at the widest gap in their distances that begins within 1.35 times the shortest. σ² is in Å². The last column is the share of the two atoms' separate motion at 300 K that their moving together removes.

| Pair | Length (Å) | In the primitive cell | σ² at 20 K | σ² at 100 K | σ² at 200 K | σ² at 300 K | σ² at 450 K | σ² at 600 K | Correlation |
| --- | --- | --- | --- | --- | --- | --- | --- | --- | --- |
| Mg–F | 1.919 | 1 | 0.0035 | 0.0035 | 0.0038 | 0.0045 | 0.0058 | 0.0073 | 79% |
| Mg–F | 1.925 | 1 | 0.0034 | 0.0035 | 0.0038 | 0.0045 | 0.0058 | 0.0073 | 77% |
| Mg–F | 1.939 | 1 | 0.0034 | 0.0035 | 0.0039 | 0.0046 | 0.0060 | 0.0075 | 69% |
| Mg–F | 1.945 | 1 | 0.0035 | 0.0036 | 0.0040 | 0.0048 | 0.0062 | 0.0078 | 65% |
| Mg–F | 1.950 | 1 | 0.0038 | 0.0039 | 0.0044 | 0.0053 | 0.0071 | 0.0089 | 76% |
| Mg–F | 1.950 | 1 | 0.0035 | 0.0036 | 0.0041 | 0.0049 | 0.0064 | 0.0080 | 73% |
| Mg–F | 1.951 | 1 | 0.0036 | 0.0037 | 0.0041 | 0.0049 | 0.0065 | 0.0082 | 66% |
| Mg–F | 1.951 | 1 | 0.0036 | 0.0036 | 0.0041 | 0.0049 | 0.0064 | 0.0081 | 64% |
| Mg–F | 1.970 | 1 | 0.0037 | 0.0038 | 0.0044 | 0.0054 | 0.0071 | 0.0090 | 73% |
| Mg–F | 1.976 | 1 | 0.0037 | 0.0038 | 0.0044 | 0.0053 | 0.0070 | 0.0089 | 61% |
| Mg–F | 1.977 | 1 | 0.0037 | 0.0039 | 0.0046 | 0.0056 | 0.0075 | 0.0095 | 71% |
| Mg–F | 1.982 | 1 | 0.0039 | 0.0040 | 0.0046 | 0.0056 | 0.0075 | 0.0095 | 62% |
| Mg–F | 1.987 | 1 | 0.0039 | 0.0040 | 0.0047 | 0.0058 | 0.0077 | 0.0098 | 60% |
| Mg–F | 1.990 | 1 | 0.0039 | 0.0040 | 0.0046 | 0.0057 | 0.0076 | 0.0096 | 59% |
| Mg–F | 2.003 | 1 | 0.0041 | 0.0043 | 0.0050 | 0.0062 | 0.0084 | 0.0107 | 58% |
| Mg–F | 2.011 | 1 | 0.0041 | 0.0043 | 0.0051 | 0.0064 | 0.0086 | 0.0110 | 58% |
| Mg–F | 2.016 | 1 | 0.0042 | 0.0044 | 0.0052 | 0.0065 | 0.0088 | 0.0113 | 57% |
| Mg–F | 2.018 | 1 | 0.0042 | 0.0044 | 0.0052 | 0.0066 | 0.0089 | 0.0113 | 56% |
| Mg–F | 2.033 | 1 | 0.0044 | 0.0046 | 0.0056 | 0.0070 | 0.0096 | 0.0123 | 55% |
| Mg–F | 2.041 | 1 | 0.0045 | 0.0047 | 0.0057 | 0.0073 | 0.0099 | 0.0128 | 53% |
| Mg–F | 2.051 | 1 | 0.0046 | 0.0049 | 0.0060 | 0.0077 | 0.0106 | 0.0136 | 52% |
| Mg–F | 2.060 | 1 | 0.0057 | 0.0062 | 0.0082 | 0.0109 | 0.0153 | 0.0199 | 55% |
| Mg–F | 2.070 | 1 | 0.0048 | 0.0052 | 0.0066 | 0.0085 | 0.0117 | 0.0152 | 48% |
| Mg–F | 2.193 | 1 | 0.0072 | 0.0092 | 0.0140 | 0.0196 | 0.0284 | 0.0374 | 23% |
| K–F | 2.515 | 1 | 0.0049 | 0.0056 | 0.0077 | 0.0104 | 0.0148 | 0.0193 | 65% |
| K–F | 2.577 | 1 | 0.0059 | 0.0067 | 0.0096 | 0.0131 | 0.0188 | 0.0247 | 54% |
| K–F | 2.585 | 1 | 0.0061 | 0.0074 | 0.0110 | 0.0152 | 0.0220 | 0.0289 | 64% |
| K–F | 2.620 | 1 | 0.0068 | 0.0084 | 0.0129 | 0.0182 | 0.0264 | 0.0348 | 57% |
| K–F | 2.627 | 1 | 0.0071 | 0.0096 | 0.0153 | 0.0217 | 0.0317 | 0.0418 | 54% |
| K–F | 2.629 | 1 | 0.0066 | 0.0078 | 0.0117 | 0.0164 | 0.0237 | 0.0312 | 44% |
| K–F | 2.629 | 1 | 0.0066 | 0.0084 | 0.0130 | 0.0182 | 0.0265 | 0.0349 | 56% |
| K–F | 2.630 | 1 | 0.0064 | 0.0078 | 0.0116 | 0.0162 | 0.0235 | 0.0309 | 53% |
| K–F | 2.641 | 1 | 0.0062 | 0.0074 | 0.0110 | 0.0153 | 0.0222 | 0.0291 | 55% |
| K–F | 2.646 | 1 | 0.0068 | 0.0085 | 0.0132 | 0.0185 | 0.0270 | 0.0355 | 52% |
| K–F | 2.648 | 1 | 0.0070 | 0.0087 | 0.0133 | 0.0187 | 0.0273 | 0.0359 | 50% |
| K–F | 2.659 | 1 | 0.0061 | 0.0076 | 0.0115 | 0.0160 | 0.0232 | 0.0305 | 48% |
| K–F | 2.666 | 1 | 0.0074 | 0.0093 | 0.0145 | 0.0205 | 0.0299 | 0.0394 | 48% |
| K–F | 2.668 | 1 | 0.0072 | 0.0090 | 0.0140 | 0.0197 | 0.0287 | 0.0379 | 48% |
| K–F | 2.673 | 1 | 0.0073 | 0.0093 | 0.0145 | 0.0204 | 0.0298 | 0.0393 | 47% |
| K–F | 2.678 | 1 | 0.0066 | 0.0085 | 0.0132 | 0.0185 | 0.0270 | 0.0356 | 44% |
| K–F | 2.680 | 1 | 0.0070 | 0.0087 | 0.0134 | 0.0189 | 0.0275 | 0.0362 | 37% |
| K–F | 2.688 | 1 | 0.0070 | 0.0089 | 0.0139 | 0.0196 | 0.0286 | 0.0377 | 34% |
| K–F | 2.702 | 1 | 0.0077 | 0.0099 | 0.0157 | 0.0223 | 0.0326 | 0.0430 | 40% |
| K–F | 2.703 | 1 | 0.0069 | 0.0084 | 0.0128 | 0.0179 | 0.0260 | 0.0342 | 43% |
| K–F | 2.704 | 1 | 0.0083 | 0.0109 | 0.0175 | 0.0250 | 0.0366 | 0.0484 | 40% |
| K–F | 2.708 | 1 | 0.0073 | 0.0090 | 0.0139 | 0.0196 | 0.0285 | 0.0377 | 35% |
| K–F | 2.708 | 1 | 0.0073 | 0.0089 | 0.0137 | 0.0193 | 0.0281 | 0.0371 | 38% |
| K–F | 2.712 | 1 | 0.0070 | 0.0097 | 0.0156 | 0.0221 | 0.0323 | 0.0427 | 46% |
| K–F | 2.713 | 1 | 0.0072 | 0.0091 | 0.0141 | 0.0199 | 0.0290 | 0.0383 | 41% |
| K–F | 2.717 | 1 | 0.0072 | 0.0087 | 0.0134 | 0.0188 | 0.0274 | 0.0361 | 37% |
| K–F | 2.718 | 1 | 0.0073 | 0.0091 | 0.0142 | 0.0200 | 0.0292 | 0.0385 | 40% |
| K–F | 2.725 | 1 | 0.0070 | 0.0089 | 0.0139 | 0.0196 | 0.0285 | 0.0376 | 36% |
| K–F | 2.726 | 1 | 0.0086 | 0.0124 | 0.0206 | 0.0296 | 0.0435 | 0.0576 | 40% |
| K–F | 2.727 | 1 | 0.0070 | 0.0088 | 0.0135 | 0.0190 | 0.0277 | 0.0365 | 38% |
| K–F | 2.729 | 1 | 0.0072 | 0.0089 | 0.0136 | 0.0192 | 0.0280 | 0.0369 | 35% |
| K–F | 2.730 | 1 | 0.0082 | 0.0107 | 0.0171 | 0.0244 | 0.0357 | 0.0472 | 34% |
| K–F | 2.733 | 1 | 0.0073 | 0.0090 | 0.0139 | 0.0195 | 0.0285 | 0.0375 | 33% |
| K–F | 2.739 | 1 | 0.0073 | 0.0092 | 0.0142 | 0.0201 | 0.0293 | 0.0387 | 34% |
| K–F | 2.740 | 1 | 0.0076 | 0.0095 | 0.0149 | 0.0210 | 0.0307 | 0.0405 | 34% |
| K–F | 2.743 | 1 | 0.0079 | 0.0103 | 0.0166 | 0.0236 | 0.0345 | 0.0456 | 43% |
| K–F | 2.743 | 1 | 0.0081 | 0.0105 | 0.0169 | 0.0241 | 0.0352 | 0.0466 | 33% |
| K–F | 2.744 | 1 | 0.0077 | 0.0101 | 0.0161 | 0.0229 | 0.0335 | 0.0443 | 29% |
| K–F | 2.745 | 1 | 0.0073 | 0.0091 | 0.0141 | 0.0200 | 0.0291 | 0.0384 | 33% |
| K–F | 2.745 | 1 | 0.0079 | 0.0101 | 0.0161 | 0.0229 | 0.0334 | 0.0442 | 38% |
| K–F | 2.746 | 1 | 0.0077 | 0.0099 | 0.0158 | 0.0224 | 0.0328 | 0.0433 | 41% |
| K–F | 2.746 | 1 | 0.0073 | 0.0091 | 0.0141 | 0.0199 | 0.0290 | 0.0382 | 35% |
| K–F | 2.747 | 1 | 0.0076 | 0.0098 | 0.0155 | 0.0221 | 0.0322 | 0.0426 | 33% |
| K–F | 2.749 | 1 | 0.0089 | 0.0119 | 0.0196 | 0.0281 | 0.0414 | 0.0547 | 32% |
| K–F | 2.754 | 1 | 0.0078 | 0.0098 | 0.0155 | 0.0220 | 0.0322 | 0.0425 | 34% |
| K–F | 2.756 | 1 | 0.0077 | 0.0099 | 0.0157 | 0.0222 | 0.0325 | 0.0429 | 27% |
| K–F | 2.757 | 1 | 0.0076 | 0.0095 | 0.0150 | 0.0212 | 0.0310 | 0.0409 | 32% |
| K–F | 2.757 | 1 | 0.0072 | 0.0090 | 0.0140 | 0.0198 | 0.0288 | 0.0380 | 32% |
| K–F | 2.758 | 1 | 0.0072 | 0.0094 | 0.0147 | 0.0208 | 0.0304 | 0.0401 | 28% |
| K–F | 2.760 | 1 | 0.0076 | 0.0096 | 0.0151 | 0.0213 | 0.0312 | 0.0411 | 32% |
| K–F | 2.762 | 1 | 0.0094 | 0.0132 | 0.0221 | 0.0319 | 0.0469 | 0.0622 | 30% |
| K–F | 2.764 | 1 | 0.0073 | 0.0092 | 0.0144 | 0.0204 | 0.0298 | 0.0393 | 32% |
| K–F | 2.767 | 1 | 0.0085 | 0.0115 | 0.0189 | 0.0270 | 0.0397 | 0.0525 | 24% |
| K–F | 2.768 | 1 | 0.0077 | 0.0099 | 0.0157 | 0.0222 | 0.0325 | 0.0429 | 33% |
| K–F | 2.770 | 1 | 0.0077 | 0.0102 | 0.0163 | 0.0232 | 0.0339 | 0.0448 | 29% |
| K–F | 2.777 | 1 | 0.0080 | 0.0105 | 0.0168 | 0.0239 | 0.0351 | 0.0463 | 30% |
| K–F | 2.778 | 1 | 0.0077 | 0.0099 | 0.0156 | 0.0222 | 0.0324 | 0.0429 | 24% |
| K–F | 2.779 | 1 | 0.0076 | 0.0099 | 0.0158 | 0.0225 | 0.0328 | 0.0434 | 29% |
| K–F | 2.782 | 1 | 0.0082 | 0.0109 | 0.0177 | 0.0252 | 0.0370 | 0.0489 | 32% |
| K–F | 2.795 | 1 | 0.0099 | 0.0154 | 0.0266 | 0.0386 | 0.0570 | 0.0757 | 29% |
| K–F | 2.795 | 1 | 0.0097 | 0.0139 | 0.0235 | 0.0340 | 0.0501 | 0.0664 | 23% |
| K–F | 2.798 | 1 | 0.0082 | 0.0112 | 0.0182 | 0.0260 | 0.0382 | 0.0505 | 26% |
| K–F | 2.801 | 1 | 0.0084 | 0.0114 | 0.0187 | 0.0268 | 0.0393 | 0.0520 | 26% |
| K–F | 2.805 | 1 | 0.0081 | 0.0111 | 0.0181 | 0.0258 | 0.0379 | 0.0501 | 27% |
| K–F | 2.807 | 1 | 0.0092 | 0.0131 | 0.0220 | 0.0317 | 0.0467 | 0.0618 | 31% |
| K–F | 2.809 | 1 | 0.0080 | 0.0105 | 0.0170 | 0.0242 | 0.0354 | 0.0468 | 27% |
| K–F | 2.812 | 1 | 0.0081 | 0.0108 | 0.0174 | 0.0249 | 0.0365 | 0.0482 | 25% |
| K–F | 2.816 | 1 | 0.0091 | 0.0132 | 0.0222 | 0.0320 | 0.0471 | 0.0624 | 27% |
| K–F | 2.816 | 1 | 0.0093 | 0.0139 | 0.0236 | 0.0342 | 0.0504 | 0.0668 | 34% |
| K–F | 2.818 | 1 | 0.0076 | 0.0097 | 0.0154 | 0.0218 | 0.0319 | 0.0421 | 27% |
| K–F | 2.820 | 1 | 0.0088 | 0.0121 | 0.0199 | 0.0286 | 0.0420 | 0.0556 | 29% |
| K–F | 2.827 | 1 | 0.0085 | 0.0120 | 0.0199 | 0.0285 | 0.0420 | 0.0555 | 14% |
| K–F | 2.828 | 1 | 0.0080 | 0.0105 | 0.0169 | 0.0241 | 0.0354 | 0.0467 | 23% |
| K–F | 2.831 | 1 | 0.0089 | 0.0126 | 0.0210 | 0.0302 | 0.0444 | 0.0588 | 30% |
| K–F | 2.834 | 1 | 0.0080 | 0.0111 | 0.0181 | 0.0259 | 0.0381 | 0.0503 | 14% |
| K–F | 2.835 | 1 | 0.0107 | 0.0180 | 0.0316 | 0.0462 | 0.0684 | 0.0908 | 19% |
| K–F | 2.836 | 1 | 0.0081 | 0.0106 | 0.0171 | 0.0244 | 0.0357 | 0.0472 | 17% |
| K–F | 2.837 | 1 | 0.0078 | 0.0102 | 0.0163 | 0.0232 | 0.0339 | 0.0448 | 24% |
| K–F | 2.838 | 1 | 0.0095 | 0.0146 | 0.0250 | 0.0362 | 0.0535 | 0.0709 | 31% |
| K–F | 2.849 | 1 | 0.0106 | 0.0172 | 0.0300 | 0.0438 | 0.0648 | 0.0860 | 18% |
| K–F | 2.849 | 1 | 0.0078 | 0.0105 | 0.0169 | 0.0241 | 0.0353 | 0.0467 | 22% |
| K–F | 2.853 | 1 | 0.0085 | 0.0119 | 0.0196 | 0.0281 | 0.0412 | 0.0546 | 12% |
| K–F | 2.858 | 1 | 0.0087 | 0.0123 | 0.0204 | 0.0293 | 0.0431 | 0.0571 | 20% |
| K–F | 2.859 | 1 | 0.0084 | 0.0119 | 0.0197 | 0.0283 | 0.0416 | 0.0551 | 18% |
| K–F | 2.860 | 1 | 0.0108 | 0.0182 | 0.0320 | 0.0468 | 0.0693 | 0.0920 | 17% |
| K–F | 2.860 | 1 | 0.0081 | 0.0112 | 0.0184 | 0.0263 | 0.0386 | 0.0511 | 17% |
| K–F | 2.870 | 1 | 0.0089 | 0.0131 | 0.0220 | 0.0318 | 0.0468 | 0.0620 | 18% |
| K–F | 2.873 | 1 | 0.0083 | 0.0111 | 0.0181 | 0.0259 | 0.0380 | 0.0503 | 19% |
| K–F | 2.875 | 1 | 0.0093 | 0.0136 | 0.0230 | 0.0333 | 0.0490 | 0.0650 | 22% |
| K–F | 2.876 | 1 | 0.0096 | 0.0141 | 0.0239 | 0.0345 | 0.0509 | 0.0675 | 6% |
| K–F | 2.877 | 1 | 0.0083 | 0.0110 | 0.0179 | 0.0255 | 0.0374 | 0.0495 | 20% |
| K–F | 2.883 | 1 | 0.0113 | 0.0187 | 0.0330 | 0.0482 | 0.0715 | 0.0949 | 4% |
| K–F | 2.885 | 1 | 0.0082 | 0.0108 | 0.0175 | 0.0250 | 0.0366 | 0.0484 | 14% |
| K–F | 2.894 | 1 | 0.0113 | 0.0199 | 0.0355 | 0.0519 | 0.0770 | 0.1023 | 19% |
| K–F | 2.895 | 1 | 0.0086 | 0.0122 | 0.0202 | 0.0290 | 0.0426 | 0.0564 | 17% |
| K–F | 2.900 | 1 | 0.0092 | 0.0142 | 0.0242 | 0.0350 | 0.0517 | 0.0685 | 15% |
| K–F | 2.901 | 1 | 0.0086 | 0.0121 | 0.0200 | 0.0287 | 0.0422 | 0.0559 | 17% |
| K–F | 2.908 | 1 | 0.0093 | 0.0136 | 0.0231 | 0.0333 | 0.0491 | 0.0651 | 19% |
| K–F | 2.921 | 1 | 0.0103 | 0.0165 | 0.0287 | 0.0418 | 0.0618 | 0.0821 | 4% |
| K–F | 2.922 | 1 | 0.0132 | 0.0261 | 0.0477 | 0.0703 | 0.1046 | 0.1390 | 10% |
| K–F | 2.940 | 1 | 0.0088 | 0.0128 | 0.0215 | 0.0310 | 0.0457 | 0.0605 | 3% |
| K–F | 2.955 | 1 | 0.0097 | 0.0146 | 0.0249 | 0.0361 | 0.0533 | 0.0707 | 12% |
| K–F | 2.970 | 1 | 0.0098 | 0.0148 | 0.0253 | 0.0367 | 0.0541 | 0.0718 | 11% |
| K–F | 2.983 | 1 | 0.0111 | 0.0181 | 0.0319 | 0.0465 | 0.0689 | 0.0915 | −5% |
| K–F | 2.986 | 1 | 0.0090 | 0.0129 | 0.0217 | 0.0313 | 0.0461 | 0.0611 | 1% |
| K–F | 2.986 | 1 | 0.0109 | 0.0172 | 0.0300 | 0.0437 | 0.0647 | 0.0859 | 0% |
| K–F | 2.987 | 1 | 0.0128 | 0.0235 | 0.0427 | 0.0627 | 0.0932 | 0.1238 | −1% |
| K–F | 2.991 | 1 | 0.0091 | 0.0136 | 0.0229 | 0.0332 | 0.0489 | 0.0648 | 10% |
| K–F | 2.994 | 1 | 0.0085 | 0.0122 | 0.0203 | 0.0291 | 0.0429 | 0.0567 | 3% |
| K–F | 3.000 | 1 | 0.0100 | 0.0163 | 0.0283 | 0.0412 | 0.0609 | 0.0808 | 5% |
| K–F | 3.000 | 1 | 0.0103 | 0.0165 | 0.0288 | 0.0419 | 0.0619 | 0.0822 | 13% |
| K–F | 3.020 | 1 | 0.0126 | 0.0224 | 0.0404 | 0.0593 | 0.0880 | 0.1169 | −9% |
| K–F | 3.021 | 1 | 0.0100 | 0.0155 | 0.0268 | 0.0390 | 0.0576 | 0.0764 | 3% |
| K–F | 3.033 | 1 | 0.0088 | 0.0127 | 0.0212 | 0.0306 | 0.0450 | 0.0596 | 0% |
| K–F | 3.071 | 1 | 0.0138 | 0.0274 | 0.0504 | 0.0743 | 0.1106 | 0.1471 | −8% |
| K–F | 3.072 | 1 | 0.0083 | 0.0119 | 0.0198 | 0.0284 | 0.0417 | 0.0552 | 2% |
| K–F | 3.077 | 1 | 0.0095 | 0.0145 | 0.0249 | 0.0360 | 0.0532 | 0.0705 | 5% |
| K–F | 3.080 | 1 | 0.0102 | 0.0169 | 0.0295 | 0.0429 | 0.0635 | 0.0843 | 8% |
| K–F | 3.088 | 1 | 0.0101 | 0.0160 | 0.0277 | 0.0402 | 0.0595 | 0.0789 | 6% |
| K–F | 3.108 | 1 | 0.0125 | 0.0240 | 0.0437 | 0.0643 | 0.0955 | 0.1270 | −7% |
| K–F | 3.198 | 1 | 0.0153 | 0.0343 | 0.0643 | 0.0951 | 0.1418 | 0.1886 | 0% |
| K–F | 3.249 | 1 | 0.0118 | 0.0221 | 0.0399 | 0.0586 | 0.0871 | 0.1157 | −7% |
| K–F | 3.301 | 1 | 0.0097 | 0.0158 | 0.0275 | 0.0399 | 0.0591 | 0.0783 | 4% |
| K–F | 3.354 | 1 | 0.0100 | 0.0164 | 0.0285 | 0.0415 | 0.0615 | 0.0815 | 4% |
| Zn–F | 1.926 | 1 | 0.0027 | 0.0028 | 0.0031 | 0.0037 | 0.0049 | 0.0061 | 83% |
| Zn–F | 1.952 | 1 | 0.0027 | 0.0028 | 0.0033 | 0.0040 | 0.0054 | 0.0068 | 70% |
| Zn–F | 1.954 | 1 | 0.0028 | 0.0029 | 0.0033 | 0.0041 | 0.0055 | 0.0070 | 70% |
| Zn–F | 1.963 | 1 | 0.0031 | 0.0031 | 0.0036 | 0.0045 | 0.0060 | 0.0077 | 79% |
| Zn–F | 1.992 | 1 | 0.0030 | 0.0032 | 0.0040 | 0.0050 | 0.0069 | 0.0088 | 74% |
| Zn–F | 2.014 | 1 | 0.0031 | 0.0033 | 0.0040 | 0.0051 | 0.0070 | 0.0090 | 63% |
| Zn–F | 2.015 | 1 | 0.0031 | 0.0034 | 0.0042 | 0.0053 | 0.0072 | 0.0093 | 62% |
| Zn–F | 2.019 | 1 | 0.0032 | 0.0035 | 0.0044 | 0.0056 | 0.0077 | 0.0100 | 71% |
| Zn–F | 2.023 | 1 | 0.0032 | 0.0034 | 0.0042 | 0.0054 | 0.0073 | 0.0094 | 61% |
| Zn–F | 2.026 | 1 | 0.0032 | 0.0035 | 0.0044 | 0.0057 | 0.0078 | 0.0101 | 69% |
| Zn–F | 2.033 | 1 | 0.0033 | 0.0036 | 0.0045 | 0.0058 | 0.0080 | 0.0104 | 59% |
| Zn–F | 2.033 | 1 | 0.0033 | 0.0035 | 0.0044 | 0.0056 | 0.0077 | 0.0099 | 59% |
| Zn–F | 2.034 | 1 | 0.0032 | 0.0035 | 0.0044 | 0.0056 | 0.0077 | 0.0099 | 60% |
| Zn–F | 2.035 | 1 | 0.0032 | 0.0035 | 0.0044 | 0.0056 | 0.0077 | 0.0099 | 59% |
| Zn–F | 2.050 | 1 | 0.0034 | 0.0037 | 0.0047 | 0.0060 | 0.0083 | 0.0108 | 57% |
| Zn–F | 2.077 | 1 | 0.0036 | 0.0040 | 0.0052 | 0.0069 | 0.0096 | 0.0125 | 54% |
| Zn–F | 2.094 | 1 | 0.0037 | 0.0042 | 0.0057 | 0.0075 | 0.0105 | 0.0137 | 50% |
| Zn–F | 2.124 | 1 | 0.0047 | 0.0055 | 0.0080 | 0.0110 | 0.0157 | 0.0206 | 51% |
| Sn–F | 2.028 | 1 | 0.0023 | 0.0024 | 0.0028 | 0.0033 | 0.0044 | 0.0056 | 91% |
| Sn–F | 2.036 | 1 | 0.0024 | 0.0025 | 0.0029 | 0.0035 | 0.0046 | 0.0058 | 92% |
| Sn–F | 2.038 | 1 | 0.0024 | 0.0026 | 0.0030 | 0.0036 | 0.0048 | 0.0061 | 89% |
| Sn–F | 2.045 | 1 | 0.0025 | 0.0026 | 0.0031 | 0.0038 | 0.0050 | 0.0064 | 92% |
| Sn–F | 2.058 | 1 | 0.0026 | 0.0027 | 0.0031 | 0.0038 | 0.0051 | 0.0065 | 90% |
| Sn–F | 2.069 | 1 | 0.0027 | 0.0029 | 0.0034 | 0.0043 | 0.0058 | 0.0074 | 85% |
| Sn–F | 2.091 | 1 | 0.0029 | 0.0031 | 0.0038 | 0.0049 | 0.0067 | 0.0086 | 88% |
| Sn–F | 2.130 | 1 | 0.0031 | 0.0034 | 0.0043 | 0.0055 | 0.0077 | 0.0099 | 82% |
| Sn–F | 2.143 | 1 | 0.0027 | 0.0029 | 0.0036 | 0.0045 | 0.0062 | 0.0080 | 74% |
| Sn–F | 2.144 | 1 | 0.0034 | 0.0037 | 0.0048 | 0.0062 | 0.0087 | 0.0113 | 73% |
| Sn–F | 2.150 | 1 | 0.0027 | 0.0029 | 0.0036 | 0.0046 | 0.0063 | 0.0080 | 74% |
| Sn–F | 2.154 | 1 | 0.0035 | 0.0039 | 0.0053 | 0.0070 | 0.0099 | 0.0129 | 81% |
| Sn–F | 2.161 | 1 | 0.0027 | 0.0030 | 0.0038 | 0.0049 | 0.0067 | 0.0086 | 70% |
| Sn–F | 2.199 | 1 | 0.0030 | 0.0033 | 0.0043 | 0.0056 | 0.0078 | 0.0101 | 64% |
| Sn–F | 2.213 | 1 | 0.0039 | 0.0047 | 0.0068 | 0.0093 | 0.0133 | 0.0174 | 64% |
| Sn–F | 2.282 | 1 | 0.0048 | 0.0060 | 0.0091 | 0.0127 | 0.0184 | 0.0243 | 72% |
| Sn–F | 2.285 | 1 | 0.0047 | 0.0068 | 0.0107 | 0.0152 | 0.0221 | 0.0291 | 47% |
| Sn–F | 2.345 | 1 | 0.0049 | 0.0069 | 0.0110 | 0.0156 | 0.0228 | 0.0301 | 55% |
| Sn–F | 2.430 | 1 | 0.0063 | 0.0103 | 0.0176 | 0.0254 | 0.0375 | 0.0496 | 27% |
| Sn–F | 2.432 | 1 | 0.0057 | 0.0082 | 0.0134 | 0.0191 | 0.0280 | 0.0370 | 58% |
| Sn–F | 2.488 | 1 | 0.0071 | 0.0109 | 0.0186 | 0.0270 | 0.0398 | 0.0527 | 51% |

Where a shell is narrow, a measurement sees its thermal σ² and the static variance of its lengths added together. By kind, and split at any gap of over 0.2 Å, these are:

| Pair | Contacts in the primitive cell | Mean length (Å) | Static variance (Å²) | Thermal σ² at 20 K (Å²) | At 300 K | Range of lengths (Å) | Range of σ² at 300 K |
| --- | --- | --- | --- | --- | --- | --- | --- |
| Mg–F | 24 | 1.996 | 0.0035 | 0.0041 | 0.0066 | 1.919 to 2.193 | 0.0045 to 0.0196 |
| K–F | 124 | 2.824 | 0.0215 | 0.0085 | 0.0293 | 2.515 to 3.354 | 0.0104 to 0.0951 |
| Zn–F | 18 | 2.020 | 0.0024 | 0.0033 | 0.0057 | 1.926 to 2.124 | 0.0037 to 0.0110 |
| Sn–F | 21 | 2.187 | 0.0188 | 0.0036 | 0.0090 | 2.028 to 2.488 | 0.0033 to 0.0270 |

#### Pair distribution

Every pair within 13.5 Å adds a Gaussian of variance σ² at its distance. With ρᵢⱼ(r) the pairs of two elements per Å and per atom, each counted from both of its atoms, ρ the atoms per Å³ and w an element's weight, G(r) = Σ wᵢ·wⱼ·ρᵢⱼ(r)/(⟨w⟩²·r) − 4πr·ρ. Here ρ = 1/15.403. For X-rays w is taken as the atomic number, and for neutrons it is the natural element's scattering length in pymatgen's table. At 300 K, in 1/Å²:

| r (Å) | X-rays | neutrons |
| --- | --- | --- |
| 1.20 | −0.98 | −0.98 |
| 1.30 | −1.06 | −1.06 |
| 1.40 | −1.14 | −1.14 |
| 1.50 | −1.22 | −1.22 |
| 1.60 | −1.31 | −1.31 |
| 1.70 | −1.38 | −1.38 |
| 1.80 | −1.34 | −1.24 |
| 1.90 | −0.25 | 0.54 |
| 2.00 | 1.75 | 2.56 |
| 2.10 | 1.37 | 1.26 |
| 2.20 | −0.23 | −0.53 |
| 2.30 | −1.14 | −1.30 |
| 2.40 | −1.24 | −1.26 |
| 2.50 | −0.84 | −0.57 |
| 2.60 | −0.04 | 0.90 |
| 2.70 | 0.85 | 3.03 |
| 2.80 | 1.16 | 4.33 |
| 2.90 | 0.46 | 3.17 |
| 3.00 | −0.68 | 0.76 |
| 3.10 | −1.47 | −0.95 |
| 3.20 | −1.58 | −1.63 |
| 3.30 | −0.80 | −1.56 |
| 3.40 | 0.45 | −1.18 |
| 3.50 | 0.84 | −1.13 |
| 3.60 | 0.25 | −1.45 |
| 3.70 | 0.06 | −1.58 |
| 3.80 | 0.25 | −1.30 |
| 3.90 | 0.44 | −0.71 |
| 4.00 | 0.76 | −0.29 |
| 4.10 | 0.37 | −0.51 |
| 4.20 | −0.35 | −0.79 |
| 4.30 | −0.21 | −0.31 |
| 4.40 | 0.42 | 0.78 |
| 4.50 | 0.84 | 1.63 |
| 4.60 | 0.91 | 1.84 |
| 4.70 | 1.03 | 2.02 |
| 4.80 | 1.25 | 2.41 |
| 4.90 | 1.01 | 2.30 |
| 5.00 | 0.08 | 1.28 |
| 5.10 | −1.09 | −0.21 |
| 5.20 | −1.93 | −1.44 |
| 5.30 | −2.24 | −2.08 |
| 5.40 | −2.09 | −2.08 |
| 5.50 | −1.52 | −1.47 |
| 5.60 | −0.59 | −0.49 |
| 5.70 | 0.14 | 0.13 |
| 5.80 | 0.34 | 0.16 |
| 5.90 | 0.49 | 0.29 |
| 6.00 | 0.57 | 0.66 |
| 6.10 | 0.34 | 0.85 |
| 6.20 | 0.12 | 0.86 |
| 6.30 | 0.18 | 0.96 |
| 6.40 | 0.41 | 0.83 |
| 6.50 | 0.76 | 0.35 |
| 6.60 | 1.23 | −0.16 |
| 6.70 | 1.38 | −0.59 |
| 6.80 | 0.99 | −0.98 |
| 6.90 | 0.41 | −1.22 |
| 7.00 | 0.04 | −1.14 |
| 7.10 | 0.23 | −0.44 |
| 7.20 | 0.77 | 0.80 |
| 7.30 | 0.94 | 1.81 |
| 7.40 | 0.72 | 2.12 |
| 7.50 | 0.25 | 1.70 |
| 7.60 | −0.59 | 0.56 |
| 7.70 | −1.61 | −0.95 |
| 7.80 | −2.32 | −2.15 |
| 7.90 | −2.29 | −2.53 |
| 8.00 | −1.53 | −2.01 |

#### Kinetic energies and isotopes

An atom's kinetic energy K is half of its share of every mode's energy, and its mean force constant is its mass times its mean square angular frequency. K exceeds the classical 3kT/2 by an amount that, when hot, goes as the force constant over the mass, so among one element's sites the stiffest draws the heavy isotopes most. Modes too soft to count elsewhere are given their classical energy here. For a nominal isotope one unit heavier than the element's mean mass m, whether or not it has one, ln β = (K/kT − 3/2)/(m + 1), to first order in the mass. For the first site below at 300 K that is (44.597/25.852 − 1.5)/(19.00 + 1) = 11.26×10⁻³. Between two phases at equilibrium the difference of their 1000 ln β is the vibrational part of the fractionation, per thousand. In the heaviest elements the nucleus's size matters more.

| Element | Atoms | Nearest neighbour (Å) | K at 20 K (meV) | K at 300 K | K at 600 K | Force constant (N/m) | 1000 ln β at 300 K | At 600 K |
| --- | --- | --- | --- | --- | --- | --- | --- | --- |
| F | 1 | 1.925 | 24.739 | 44.597 | 80.571 | 92 | 11.26 | 2.92 |
| F | 1 | 1.970 | 25.834 | 45.501 | 81.077 | 108 | 13.00 | 3.41 |
| F | 1 | 2.154 | 19.343 | 42.699 | 79.572 | 61 | 7.58 | 1.95 |
| F | 1 | 1.977 | 25.296 | 45.210 | 80.917 | 103 | 12.44 | 3.25 |
| F | 1 | 1.954 | 22.752 | 44.810 | 80.734 | 98 | 11.67 | 3.07 |
| F | 1 | 2.033 | 24.566 | 44.501 | 80.513 | 90 | 11.07 | 2.86 |
| F | 1 | 2.011 | 24.793 | 44.774 | 80.667 | 95 | 11.60 | 3.01 |
| F | 1 | 1.952 | 23.604 | 45.081 | 80.876 | 102 | 12.19 | 3.21 |
| F | 1 | 2.018 | 24.199 | 44.557 | 80.555 | 92 | 11.18 | 2.90 |
| F | 1 | 1.987 | 24.738 | 44.990 | 80.798 | 99 | 12.02 | 3.14 |
| F | 1 | 1.939 | 25.644 | 45.593 | 81.130 | 110 | 13.18 | 3.46 |
| F | 1 | 1.951 | 23.254 | 44.549 | 80.571 | 92 | 11.16 | 2.92 |
| F | 1 | 1.919 | 20.640 | 43.335 | 79.922 | 72 | 8.81 | 2.29 |
| F | 1 | 1.950 | 21.580 | 43.415 | 79.948 | 73 | 8.97 | 2.31 |
| F | 1 | 2.058 | 24.150 | 44.839 | 80.705 | 96 | 11.72 | 3.05 |
| F | 1 | 2.124 | 20.796 | 43.087 | 79.773 | 67 | 8.33 | 2.14 |
| F | 1 | 2.091 | 20.224 | 43.233 | 79.858 | 70 | 8.62 | 2.23 |
| F | 1 | 1.926 | 22.102 | 43.956 | 80.251 | 82 | 10.01 | 2.61 |
| F | 1 | 2.028 | 25.415 | 45.410 | 81.024 | 106 | 12.83 | 3.35 |
| F | 1 | 2.036 | 22.052 | 44.277 | 80.428 | 88 | 10.64 | 2.78 |
| F | 1 | 2.038 | 23.622 | 44.826 | 80.715 | 97 | 11.70 | 3.06 |
| F | 1 | 2.130 | 25.421 | 44.834 | 80.683 | 95 | 11.71 | 3.02 |
| F | 1 | 2.069 | 25.027 | 44.890 | 80.725 | 97 | 11.82 | 3.06 |
| F | 1 | 2.045 | 24.952 | 45.244 | 80.931 | 103 | 12.51 | 3.26 |
| F | 1 | 1.950 | 25.758 | 45.401 | 81.021 | 106 | 12.81 | 3.35 |
| F | 1 | 2.060 | 20.483 | 42.893 | 79.667 | 64 | 7.96 | 2.04 |
| F | 1 | 2.144 | 23.529 | 43.987 | 80.237 | 82 | 10.08 | 2.59 |
| F | 1 | 1.963 | 21.774 | 43.551 | 80.024 | 75 | 9.23 | 2.39 |
| F | 1 | 2.023 | 24.986 | 44.918 | 80.752 | 98 | 11.88 | 3.09 |
| F | 1 | 2.003 | 24.118 | 44.349 | 80.435 | 88 | 10.77 | 2.78 |
| F | 1 | 1.982 | 24.578 | 44.654 | 80.603 | 93 | 11.36 | 2.95 |
| F | 1 | 2.014 | 24.991 | 44.959 | 80.776 | 98 | 11.95 | 3.11 |
| F | 1 | 1.976 | 25.208 | 45.079 | 80.840 | 100 | 12.19 | 3.18 |
| F | 1 | 1.990 | 25.401 | 45.001 | 80.789 | 99 | 12.04 | 3.13 |
| F | 1 | 1.951 | 24.480 | 44.722 | 80.649 | 95 | 11.50 | 2.99 |
| F | 1 | 1.945 | 24.983 | 44.953 | 80.774 | 98 | 11.94 | 3.11 |
| Mg | 1 | 1.919 | 32.541 | 48.403 | 82.612 | 198 | 14.71 | 3.86 |
| Mg | 1 | 1.925 | 33.297 | 48.763 | 82.806 | 206 | 15.26 | 4.01 |
| Mg | 1 | 1.939 | 33.720 | 48.988 | 82.926 | 211 | 15.61 | 4.10 |
| Mg | 1 | 1.945 | 30.824 | 47.570 | 82.166 | 181 | 13.44 | 3.52 |
| K | 1 | 2.577 | 12.039 | 40.185 | 78.267 | 44 | 1.36 | 0.34 |
| K | 1 | 2.620 | 13.493 | 40.505 | 78.429 | 54 | 1.67 | 0.42 |
| K | 1 | 2.585 | 12.713 | 40.308 | 78.329 | 48 | 1.48 | 0.37 |
| K | 1 | 2.668 | 13.600 | 40.503 | 78.428 | 54 | 1.66 | 0.42 |
| K | 1 | 2.629 | 11.861 | 40.106 | 78.226 | 42 | 1.28 | 0.32 |
| K | 1 | 2.659 | 10.977 | 39.958 | 78.151 | 37 | 1.14 | 0.29 |
| K | 1 | 2.515 | 13.121 | 40.444 | 78.399 | 52 | 1.61 | 0.41 |
| K | 1 | 2.629 | 12.331 | 40.248 | 78.298 | 46 | 1.42 | 0.36 |
| K | 1 | 2.708 | 13.312 | 40.422 | 78.387 | 52 | 1.59 | 0.40 |
| K | 1 | 2.673 | 13.539 | 40.486 | 78.419 | 54 | 1.65 | 0.42 |
| K | 1 | 2.729 | 13.172 | 40.382 | 78.366 | 50 | 1.55 | 0.39 |
| K | 1 | 2.627 | 12.060 | 40.187 | 78.268 | 44 | 1.36 | 0.34 |
| Zn | 1 | 1.926 | 18.743 | 42.468 | 79.458 | 199 | 2.15 | 0.55 |
| Zn | 1 | 1.952 | 19.163 | 42.529 | 79.487 | 202 | 2.19 | 0.56 |
| Zn | 1 | 1.963 | 19.137 | 42.513 | 79.475 | 201 | 2.18 | 0.56 |
| Sn | 1 | 2.036 | 11.750 | 40.747 | 78.572 | 194 | 0.64 | 0.16 |
| Sn | 1 | 2.143 | 13.930 | 41.064 | 78.730 | 223 | 0.74 | 0.19 |
| Sn | 1 | 2.028 | 11.513 | 40.838 | 78.626 | 204 | 0.67 | 0.17 |
| Sn | 1 | 2.069 | 11.541 | 40.628 | 78.509 | 181 | 0.60 | 0.15 |
| Sn | 1 | 2.038 | 11.248 | 40.711 | 78.558 | 191 | 0.62 | 0.16 |

### Limits

As a test, six supercells were drawn from the harmonic phonons' own distribution of displacements, with zero-point motion. This is the rms force that the harmonic constants miss in them, as a share of the whole, at the first of 100, 300 and 600 K where it passes 40%. The test's supercell is smaller than the phonons', and has harmonic constants of its own. A large share need not shift an element's mean frequency much.

| T (K) | All atoms of ordering F3-6 | F | Mg | K | Zn | Sn |
| --- | --- | --- | --- | --- | --- | --- |
| 300 | 34% | 32% | 26% | 43% | 36% | 38% |
| 600 | 51% | 50% | 38% | 63% | 53% | 48% |

| T (K) | All atoms of ordering F3-1 | F | Mg | K | Zn | Sn |
| --- | --- | --- | --- | --- | --- | --- |
| 300 | 35% | 34% | 28% | 42% | 35% | 39% |
| 600 | 56% | 54% | 36% | 57% | 72% | 55% |

| T (K) | All atoms of ordering S149 | F | Mg | K | Zn | Sn |
| --- | --- | --- | --- | --- | --- | --- |
| 300 | 36% | 35% | 28% | 46% | 31% | 37% |
| 600 | 51% | 51% | 37% | 62% | 45% | 50% |

The motion is harmonic, so the peaks are symmetric. These values have no error bar of their own. In ordering F3-6 51% of the rms force at 600 K isn't harmonic, so its values at that temperature and above are rough. For K in ordering F3-6 43% of the rms force isn't harmonic at 300 K, so that element's motion is rough from there. In ordering F3-1 56% of the rms force at 600 K isn't harmonic, so its values at that temperature and above are rough. For K in ordering F3-1 42% of the rms force isn't harmonic at 300 K, so that element's motion is rough from there. In ordering S149 51% of the rms force at 600 K isn't harmonic, so its values at that temperature and above are rough. For K in ordering S149 46% of the rms force isn't harmonic at 300 K, so that element's motion is rough from there. No separate long-range electric term is added to the phonons, so the splitting of longitudinal from transverse optical modes is missing at Γ and rough near it. The K–F shell has no clear end, as the next distance after 3.232 Å is 3.356 Å.
